# Simulated properties of Ti2Si3Se9O, polymorph F2

The nominal charges in Ti2Si3Se9O are Ti +4, Si +4, Se -2 and O -2. A structure search gave the polymorphs and their orderings their names. “The learned potential” is the interatomic potential of that search. These logs supplement a report on the compound, whose other calculations supply the inputs that aren't derived here.

F2-1, one ordering of polymorph F2, as relaxed in r²SCAN+rVV10 with no U, in fractional coordinates:
P1; a 3.567, b 14.325, c 28.314, α 86.2, β 86.5, γ 90.0
Ti 0.953 0.047 0.104
Ti 0.996 0.456 0.021
Ti 0.643 0.402 0.705
Ti 0.186 0.298 0.615
Ti 0.454 0.565 0.106
Ti 0.495 0.942 0.017
Ti 0.140 0.904 0.706
Ti 0.682 0.799 0.621
Si 0.733 0.204 0.523
Si 0.800 0.120 0.406
Si 0.842 0.982 0.328
Si 0.888 0.114 0.235
Si 0.539 0.358 0.930
Si 0.588 0.221 0.823
Si 0.229 0.708 0.529
Si 0.300 0.611 0.414
Si 0.350 0.462 0.317
Si 0.387 0.623 0.240
Si 0.041 0.854 0.924
Si 0.083 0.738 0.835
Se 0.239 0.306 0.508
Se 0.758 0.070 0.485
Se 0.312 0.212 0.382
Se 0.861 0.375 0.294
Se 0.392 0.215 0.225
Se 0.911 0.989 0.191
Se 0.451 0.161 0.106
Se 0.956 0.422 0.103
Se 0.999 0.063 0.009
Se 0.502 0.323 0.009
Se 0.048 0.458 0.911
Se 0.547 0.214 0.904
Se 0.601 0.369 0.793
Se 0.098 0.128 0.803
Se 0.641 0.020 0.706
Se 0.146 0.264 0.698
Se 0.689 0.419 0.609
Se 0.693 0.164 0.601
Se 0.736 0.810 0.513
Se 0.258 0.572 0.495
Se 0.813 0.701 0.388
Se 0.309 0.460 0.397
Se 0.347 0.885 0.318
Se 0.889 0.725 0.235
Se 0.413 0.506 0.191
Se 0.952 0.679 0.109
Se 0.456 0.905 0.099
Se 0.500 0.576 0.011
Se 0.003 0.809 0.001
Se 0.547 0.955 0.909
Se 0.092 0.877 0.794
Se 0.589 0.640 0.823
Se 0.141 0.517 0.708
Se 0.642 0.765 0.703
Se 0.187 0.920 0.612
Se 0.189 0.667 0.607
O 0.815 0.021 0.381
O 0.860 0.073 0.291
O 0.361 0.569 0.294
O 0.058 0.765 0.891
Ti has 5 or 6 Se at 2.34–2.73 Å; Si has 4 Se/O at 1.62–2.33 Å.
By those neighbours, the Ti polyhedra share edges with one another and form chains; the Si polyhedra share corners with one another and form chains. All the bonds between cations and anions together form sheets.

A calculation below may use another cell or other axes, or relax the structure again.

## Charges and bonding of Ti2Si3Se9O in polymorph F2

Values are for ordering F2-1 (P1) alone. It stands for 96% of this polymorph's weight at 300 K, which includes any orderings that have no DFT of their own.

Bader's analysis divides space at the surfaces across which the electron density has no gradient, so that each nucleus has a basin. The basins were found in the density of all electrons, rebuilt from the projector-augmented waves, with the weights of Yu and Trinkle in critic2. The smooth valence density was then added up in them, since a grid can't resolve the cusps at the nuclei.

The cell has 60 atoms, and these vectors in Å, which fix the axes x, y and z and all fractional coordinates: a₁ = (3.5673, -0.0011, 0.0008); a₂ = (0.0151, 14.3255, -0.0051); a₃ = (1.7278, 1.8798, 28.1985). The density is that of r²SCAN+rVV10 in VASP at 600 eV, on a 7×2×1 mesh of k-points, and is tabulated on a grid of 54×216×432 points.

```
       N       E                     dE             d eps       ncg     rms          rms(c)
DAV:   1    -0.821014126425E+03   -0.82101E+03   -0.15682E+01  7104   0.295E+01    0.116E+01
DAV:   2    -0.820363507340E+03    0.65062E+00   -0.38714E+01  6712   0.338E+01    0.173E+01
DAV:   3    -0.816607966248E+03    0.37555E+01   -0.53553E+01  6472   0.315E+01    0.556E+00
DAV:   4    -0.816564135248E+03    0.43831E-01   -0.23978E+00  6928   0.933E+00    0.432E+00
DAV:   5    -0.816507775766E+03    0.56359E-01   -0.61318E-01  7168   0.474E+00    0.351E+00
DAV:   6    -0.816425127174E+03    0.82649E-01   -0.69408E-01  6648   0.505E+00    0.285E+00
DAV:   7    -0.816324640747E+03    0.10049E+00   -0.33195E-01  7304   0.356E+00    0.837E-01
DAV:   8    -0.816342396273E+03   -0.17756E-01   -0.24378E-01  6960   0.214E+00    0.630E-01
DAV:   9    -0.816332046102E+03    0.10350E-01   -0.18200E-02  7472   0.115E+00    0.476E-01
DAV:  10    -0.816324408039E+03    0.76381E-02   -0.16407E-02  7328   0.839E-01    0.226E-01
DAV:  11    -0.816322098615E+03    0.23094E-02   -0.11060E-02  7304   0.479E-01    0.185E-01
DAV:  12    -0.816321276270E+03    0.82234E-03   -0.47368E-03  7520   0.293E-01    0.131E-01
DAV:  13    -0.816320102158E+03    0.11741E-02   -0.58484E-04  7032   0.202E-01    0.775E-02
DAV:  14    -0.816319562629E+03    0.53953E-03   -0.10275E-03  6776   0.152E-01    0.469E-02
DAV:  15    -0.816319468823E+03    0.93806E-04   -0.96944E-04  6520   0.110E-01    0.343E-02
DAV:  16    -0.816319449896E+03    0.18928E-04   -0.26116E-04  6432   0.856E-02    0.276E-02
DAV:  17    -0.816319417943E+03    0.31953E-04   -0.29987E-05  3688   0.531E-02    0.148E-02
DAV:  18    -0.816319412083E+03    0.58597E-05   -0.79348E-05  4056   0.487E-02
   1 F= -.81631941E+03 E0= -.81631853E+03  d E =-.177078E-02
```

This is critic2's table, with the atoms in order of atomic number. Volumes are in bohr³, each of 0.14818 Å³. The last column has the valence electrons in each basin, and the columns cp, ncp and mult, which label the sites, aren't used. Nor are Pop and Lap, the sums of the whole density and its Laplacian, which the cusps spoil.

```
* Integrated atomic properties
# Integrable properties 1 to 4
# Id   cp   ncp   Name  Z   mult     Volume            Pop             Lap          electrons
  1    1    1      O    8   --   1.34230818E+02  9.63454809E+00 -7.38602237E-02  7.63918274E+00
  2    2    2      O    8   --   1.15294015E+02  9.62303681E+00 -2.06779078E-01  7.64323852E+00
  3    3    3      O    8   --   1.15829250E+02  9.66896946E+00  3.46709557E-01  7.63815421E+00
  4    4    4      O    8   --   1.30833606E+02  9.68437632E+00  2.23350641E-01  7.63773592E+00
  5    5    5      Si   14  --   6.09080580E+01  1.18563130E+01 -2.68239028E-02  1.93777182E+00
  6    6    6      Si   14  --   4.90644960E+01  1.14318577E+01  2.41879005E-01  1.56998264E+00
  7    7    7      Si   14  --   3.71098960E+01  1.09759608E+01 -2.70452508E-02  1.23655152E+00
  8    8    8      Si   14  --   4.99877620E+01  1.14460991E+01  1.60193082E-01  1.60014977E+00
  9    9    9      Si   14  --   5.95785547E+01  1.18071038E+01 -1.14723978E-01  1.93077603E+00
  10   10   10     Si   14  --   6.15204620E+01  1.16881849E+01  7.37011305E-02  1.94077404E+00
  11   11   11     Si   14  --   5.98213094E+01  1.17391487E+01 -3.00633615E-02  1.92138897E+00
  12   12   12     Si   14  --   6.13521967E+01  1.25276228E+01  1.00579776E-01  1.93012700E+00
  13   13   13     Si   14  --   4.65879187E+01  1.16921526E+01 -6.84370788E-01  1.54683429E+00
  14   14   14     Si   14  --   5.07439230E+01  1.14655037E+01  9.38443409E-02  1.61155903E+00
  15   15   15     Si   14  --   4.65005061E+01  1.14864955E+01 -3.71160635E-02  1.55673010E+00
  16   16   16     Si   14  --   5.01589719E+01  1.12734088E+01 -1.20678691E-01  1.58697282E+00
  17   17   17     Ti   22  --   6.79407103E+01  2.01869759E+01 -1.70999017E-02  1.03362621E+01
  18   18   18     Ti   22  --   6.80352462E+01  1.98883521E+01 -2.71176678E-01  1.03444135E+01
  19   19   19     Ti   22  --   6.79910539E+01  1.99632186E+01 -2.01133550E-02  1.03331113E+01
  20   20   20     Ti   22  --   6.84445669E+01  2.03863936E+01 -4.35495328E-01  1.03422794E+01
  21   21   21     Ti   22  --   6.77969023E+01  1.99370090E+01  1.32362939E-01  1.03366819E+01
  22   22   22     Ti   22  --   6.82138853E+01  1.96718184E+01  1.97949621E-01  1.03446183E+01
  23   23   23     Ti   22  --   6.72369093E+01  1.96345554E+01  2.82737103E-01  1.03377473E+01
  24   24   24     Ti   22  --   6.76959093E+01  2.03863602E+01 -7.57630873E-03  1.03446194E+01
  25   25   25     Se   34  --   2.27320117E+02  3.44228848E+01  2.36389316E-01  7.02666219E+00
  26   26   26     Se   34  --   2.48365307E+02  3.42685457E+01 -2.72192412E-02  7.05607134E+00
  27   27   27     Se   34  --   2.35592506E+02  3.52577511E+01 -3.90347675E-02  7.05848217E+00
  28   28   28     Se   34  --   2.21841169E+02  3.42530181E+01  3.60486020E-02  7.05366637E+00
  29   29   29     Se   34  --   2.44080224E+02  3.39240600E+01 -4.50265858E-01  7.04235665E+00
  30   30   30     Se   34  --   2.25557810E+02  3.35154108E+01  3.30064623E-02  6.92819325E+00
  31   31   31     Se   34  --   2.21950540E+02  3.40220390E+01 -8.30204111E-03  6.74024466E+00
  32   32   32     Se   34  --   2.16085351E+02  3.34311442E+01  3.31074070E-01  6.80286216E+00
  33   33   33     Se   34  --   2.10508341E+02  3.40384613E+01  1.51720426E-01  6.88766604E+00
  34   34   34     Se   34  --   2.06251810E+02  3.69418161E+01 -3.98969794E-02  6.99993012E+00
  35   35   35     Se   34  --   2.33863570E+02  3.35499426E+01  1.62687601E-01  7.02022536E+00
  36   36   36     Se   34  --   2.22339918E+02  3.35718471E+01  9.90949148E-02  7.05621777E+00
  37   37   37     Se   34  --   2.22103832E+02  3.35377368E+01 -1.59968864E-02  6.92508028E+00
  38   38   38     Se   34  --   2.23010451E+02  3.39373633E+01 -4.53097080E-02  6.98562247E+00
  39   39   39     Se   34  --   2.10855329E+02  3.36079040E+01 -3.45864857E-02  6.74715706E+00
  40   40   40     Se   34  --   1.94866084E+02  3.45322914E+01  3.94459527E-01  6.82331244E+00
  41   41   41     Se   34  --   2.15230403E+02  3.38325949E+01 -1.43447621E-01  6.89233478E+00
  42   42   42     Se   34  --   2.08104160E+02  3.34625487E+01  4.73881546E-02  7.00121546E+00
  43   43   43     Se   34  --   2.52228445E+02  3.39144516E+01  2.90031235E-02  7.03165526E+00
  44   44   44     Se   34  --   2.29322835E+02  3.38830037E+01  1.26447359E-01  7.05736753E+00
  45   45   45     Se   34  --   2.50257654E+02  3.35219062E+01 -1.68284747E-02  7.00434662E+00
  46   46   46     Se   34  --   2.25729124E+02  3.36445348E+01  2.57788412E-01  7.10481763E+00
  47   47   47     Se   34  --   2.51189431E+02  3.37082166E+01 -5.49307708E-02  7.12010856E+00
  48   48   48     Se   34  --   2.51619500E+02  3.36362815E+01  4.79994783E-02  7.04561822E+00
  49   49   49     Se   34  --   2.13204819E+02  3.37308772E+01 -1.25017831E-01  6.92768239E+00
  50   50   50     Se   34  --   2.14447143E+02  3.35200768E+01 -1.04361686E-01  6.74995197E+00
  51   51   51     Se   34  --   2.05777642E+02  3.32716937E+01 -7.03003532E-02  6.81147930E+00
  52   52   52     Se   34  --   2.24278016E+02  3.41750605E+01 -2.05454680E-01  6.90157668E+00
  53   53   53     Se   34  --   2.08221568E+02  3.36434057E+01  1.66187557E-01  7.01941662E+00
  54   54   54     Se   34  --   2.22059526E+02  3.37831603E+01 -2.50549032E-01  7.07582203E+00
  55   55   55     Se   34  --   2.11524121E+02  3.45539735E+01 -8.32680259E-02  6.94554655E+00
  56   56   56     Se   34  --   2.56025309E+02  3.41426299E+01  1.36713085E-02  7.04859911E+00
  57   57   57     Se   34  --   2.26648581E+02  3.34687876E+01 -1.16909552E-01  6.74930102E+00
  58   58   58     Se   34  --   2.02526746E+02  3.36432692E+01 -2.47280371E-02  6.82023461E+00
  59   59   59     Se   34  --   2.14330712E+02  3.43468084E+01 -4.35308800E-01  6.89144993E+00
  60   60   60     Se   34  --   2.04576898E+02  3.70620862E+01  3.78366229E-01  7.00006349E+00
------------------------------------------------------------------------------------------------
  Sum                            9.72477192E+03  1.56381305E+03 -5.15654186E-12  3.84000001E+02
```

critic2 took 23.4 s, reading the grids included, with 16 threads (Intel(R) Xeon(R) Processor @ 2.80GHz).

The basins hold 384.000 of the cell's 384 valence electrons, and fill 1441.06 of its 1441.06 Å³. An atom's charge is the valence count that the calculation gives it, less the electrons N in its basin. Its radius is that of a sphere of the basin's volume.

| Site | Atoms | Fractional position | Valence | N | Charge (e) | Volume (Å³) | Radius (Å) |
| --- | --- | --- | --- | --- | --- | --- | --- |
| Ti1 | 1 | 0.953 0.047 0.104 | 12 | 10.336 | +1.664 | 10.07 | 1.34 |
| Ti2 | 1 | 0.996 0.456 0.021 | 12 | 10.344 | +1.656 | 10.08 | 1.34 |
| Ti3 | 1 | 0.643 0.402 0.705 | 12 | 10.333 | +1.667 | 10.08 | 1.34 |
| Ti4 | 1 | 0.186 0.298 0.615 | 12 | 10.342 | +1.658 | 10.14 | 1.34 |
| Ti5 | 1 | 0.454 0.565 0.106 | 12 | 10.337 | +1.663 | 10.05 | 1.34 |
| Ti6 | 1 | 0.495 0.942 0.017 | 12 | 10.345 | +1.655 | 10.11 | 1.34 |
| Ti7 | 1 | 0.140 0.904 0.706 | 12 | 10.338 | +1.662 | 9.96 | 1.33 |
| Ti8 | 1 | 0.682 0.799 0.621 | 12 | 10.345 | +1.655 | 10.03 | 1.34 |
| Si1 | 1 | 0.733 0.204 0.523 | 4 | 1.938 | +2.062 | 9.03 | 1.29 |
| Si2 | 1 | 0.800 0.120 0.406 | 4 | 1.570 | +2.430 | 7.27 | 1.20 |
| Si3 | 1 | 0.842 0.982 0.328 | 4 | 1.237 | +2.763 | 5.50 | 1.09 |
| Si4 | 1 | 0.888 0.114 0.235 | 4 | 1.600 | +2.400 | 7.41 | 1.21 |
| Si5 | 1 | 0.539 0.358 0.930 | 4 | 1.931 | +2.069 | 8.83 | 1.28 |
| Si6 | 1 | 0.588 0.221 0.823 | 4 | 1.941 | +2.059 | 9.12 | 1.30 |
| Si7 | 1 | 0.229 0.708 0.529 | 4 | 1.921 | +2.079 | 8.86 | 1.28 |
| Si8 | 1 | 0.300 0.611 0.414 | 4 | 1.930 | +2.070 | 9.09 | 1.29 |
| Si9 | 1 | 0.350 0.462 0.317 | 4 | 1.547 | +2.453 | 6.90 | 1.18 |
| Si10 | 1 | 0.387 0.623 0.240 | 4 | 1.612 | +2.388 | 7.52 | 1.22 |
| Si11 | 1 | 0.041 0.854 0.924 | 4 | 1.557 | +2.443 | 6.89 | 1.18 |
| Si12 | 1 | 0.083 0.738 0.835 | 4 | 1.587 | +2.413 | 7.43 | 1.21 |
| Se1 | 1 | 0.239 0.306 0.508 | 6 | 7.027 | -1.027 | 33.69 | 2.00 |
| Se2 | 1 | 0.758 0.070 0.485 | 6 | 7.056 | -1.056 | 36.80 | 2.06 |
| Se3 | 1 | 0.312 0.212 0.382 | 6 | 7.059 | -1.059 | 34.91 | 2.03 |
| Se4 | 1 | 0.861 0.375 0.294 | 6 | 7.054 | -1.054 | 32.87 | 1.99 |
| Se5 | 1 | 0.392 0.215 0.225 | 6 | 7.042 | -1.042 | 36.17 | 2.05 |
| Se6 | 1 | 0.911 0.989 0.191 | 6 | 6.928 | -0.928 | 33.42 | 2.00 |
| Se7 | 1 | 0.451 0.161 0.106 | 6 | 6.740 | -0.740 | 32.89 | 1.99 |
| Se8 | 1 | 0.956 0.422 0.103 | 6 | 6.803 | -0.803 | 32.02 | 1.97 |
| Se9 | 1 | 0.999 0.063 0.009 | 6 | 6.888 | -0.888 | 31.19 | 1.95 |
| Se10 | 1 | 0.502 0.323 0.009 | 6 | 7.000 | -1.000 | 30.56 | 1.94 |
| Se11 | 1 | 0.048 0.458 0.911 | 6 | 7.020 | -1.020 | 34.66 | 2.02 |
| Se12 | 1 | 0.547 0.214 0.904 | 6 | 7.056 | -1.056 | 32.95 | 1.99 |
| Se13 | 1 | 0.601 0.369 0.793 | 6 | 6.925 | -0.925 | 32.91 | 1.99 |
| Se14 | 1 | 0.098 0.128 0.803 | 6 | 6.986 | -0.986 | 33.05 | 1.99 |
| Se15 | 1 | 0.641 0.020 0.706 | 6 | 6.747 | -0.747 | 31.25 | 1.95 |
| Se16 | 1 | 0.146 0.264 0.698 | 6 | 6.823 | -0.823 | 28.88 | 1.90 |
| Se17 | 1 | 0.689 0.419 0.609 | 6 | 6.892 | -0.892 | 31.89 | 1.97 |
| Se18 | 1 | 0.693 0.164 0.601 | 6 | 7.001 | -1.001 | 30.84 | 1.95 |
| Se19 | 1 | 0.736 0.810 0.513 | 6 | 7.032 | -1.032 | 37.38 | 2.07 |
| Se20 | 1 | 0.258 0.572 0.495 | 6 | 7.057 | -1.057 | 33.98 | 2.01 |
| Se21 | 1 | 0.813 0.701 0.388 | 6 | 7.004 | -1.004 | 37.08 | 2.07 |
| Se22 | 1 | 0.309 0.460 0.397 | 6 | 7.105 | -1.105 | 33.45 | 2.00 |
| Se23 | 1 | 0.347 0.885 0.318 | 6 | 7.120 | -1.120 | 37.22 | 2.07 |
| Se24 | 1 | 0.889 0.725 0.235 | 6 | 7.046 | -1.046 | 37.29 | 2.07 |
| Se25 | 1 | 0.413 0.506 0.191 | 6 | 6.928 | -0.928 | 31.59 | 1.96 |
| Se26 | 1 | 0.952 0.679 0.109 | 6 | 6.750 | -0.750 | 31.78 | 1.96 |
| Se27 | 1 | 0.456 0.905 0.099 | 6 | 6.811 | -0.811 | 30.49 | 1.94 |
| Se28 | 1 | 0.500 0.576 0.011 | 6 | 6.902 | -0.902 | 33.23 | 1.99 |
| Se29 | 1 | 0.003 0.809 0.001 | 6 | 7.019 | -1.019 | 30.86 | 1.95 |
| Se30 | 1 | 0.547 0.955 0.909 | 6 | 7.076 | -1.076 | 32.91 | 1.99 |
| Se31 | 1 | 0.092 0.877 0.794 | 6 | 6.946 | -0.946 | 31.34 | 1.96 |
| Se32 | 1 | 0.589 0.640 0.823 | 6 | 7.049 | -1.049 | 37.94 | 2.08 |
| Se33 | 1 | 0.141 0.517 0.708 | 6 | 6.749 | -0.749 | 33.59 | 2.00 |
| Se34 | 1 | 0.642 0.765 0.703 | 6 | 6.820 | -0.820 | 30.01 | 1.93 |
| Se35 | 1 | 0.187 0.920 0.612 | 6 | 6.891 | -0.891 | 31.76 | 1.96 |
| Se36 | 1 | 0.189 0.667 0.607 | 6 | 7.000 | -1.000 | 30.32 | 1.93 |
| O1 | 1 | 0.815 0.021 0.381 | 6 | 7.639 | -1.639 | 19.89 | 1.68 |
| O2 | 1 | 0.860 0.073 0.291 | 6 | 7.643 | -1.643 | 17.08 | 1.60 |
| O3 | 1 | 0.361 0.569 0.294 | 6 | 7.638 | -1.638 | 17.16 | 1.60 |
| O4 | 1 | 0.058 0.765 0.891 | 6 | 7.638 | -1.638 | 19.39 | 1.67 |

For an error bar the charges were found again in r²SCAN with lighter settings: 500 eV, a 3×1×1 mesh, a grid of 48×180×360 points and no rVV10.

```
* Integrated atomic properties
# Integrable properties 1 to 4
# Id   cp   ncp   Name  Z   mult     Volume            Pop             Lap          electrons
  1    1    1      O    8   --   1.33867896E+02  9.71105005E+00 -2.62055919E-01  7.63296432E+00
  2    2    2      O    8   --   1.14800167E+02  9.64774111E+00 -1.69877344E-01  7.63581395E+00
  3    3    3      O    8   --   1.15393163E+02  9.60431987E+00  2.07647996E-01  7.63106090E+00
  4    4    4      O    8   --   1.30409707E+02  9.62916717E+00  1.78674163E-01  7.63136891E+00
  5    5    5      Si   14  --   6.04720715E+01  1.20473042E+01 -6.81988832E-02  1.92632589E+00
  6    6    6      Si   14  --   4.88705962E+01  1.10970662E+01 -1.23799679E-02  1.56222408E+00
  7    7    7      Si   14  --   3.69152949E+01  1.11498214E+01  3.51812231E-01  1.22872026E+00
  8    8    8      Si   14  --   4.96489607E+01  1.10245322E+01 -1.65727599E-01  1.58934526E+00
  9    9    9      Si   14  --   5.91232414E+01  1.15951734E+01 -1.15106208E-01  1.91732746E+00
  10   10   10     Si   14  --   6.11796481E+01  1.19249074E+01 -3.19045975E-01  1.93093206E+00
  11   11   11     Si   14  --   5.92983161E+01  1.15793007E+01 -6.04413417E-03  1.90603694E+00
  12   12   12     Si   14  --   6.09782932E+01  1.20603961E+01 -2.09939600E-01  1.91939054E+00
  13   13   13     Si   14  --   4.63617833E+01  1.21696310E+01 -7.32861725E-02  1.53868576E+00
  14   14   14     Si   14  --   5.04105669E+01  1.12114692E+01  4.97348520E-02  1.60103178E+00
  15   15   15     Si   14  --   4.62732462E+01  1.12245194E+01 -8.90311248E-02  1.54961694E+00
  16   16   16     Si   14  --   4.99086701E+01  1.13634510E+01 -2.14714715E-01  1.57783654E+00
  17   17   17     Ti   22  --   6.80141034E+01  1.90951398E+01 -1.05653987E-01  1.03364939E+01
  18   18   18     Ti   22  --   6.80679467E+01  1.98592358E+01  2.88685501E+00  1.03423050E+01
  19   19   19     Ti   22  --   6.80702499E+01  1.93952228E+01 -3.39762566E-01  1.03336043E+01
  20   20   20     Ti   22  --   6.84698748E+01  1.94039278E+01  1.09652986E-02  1.03390984E+01
  21   21   21     Ti   22  --   6.78774621E+01  2.09872239E+01  3.76085635E-01  1.03365697E+01
  22   22   22     Ti   22  --   6.82284437E+01  2.00213141E+01 -1.89294421E-01  1.03423637E+01
  23   23   23     Ti   22  --   6.72751057E+01  2.01697966E+01 -5.89002158E-01  1.03365486E+01
  24   24   24     Ti   22  --   6.77015854E+01  1.97645472E+01 -8.82651380E-02  1.03420875E+01
  25   25   25     Se   34  --   2.27754461E+02  3.39360675E+01 -1.23902637E-01  7.04281976E+00
  26   26   26     Se   34  --   2.48025829E+02  3.34178425E+01 -1.32097100E-01  7.04943627E+00
  27   27   27     Se   34  --   2.36230235E+02  3.47029101E+01  5.82528395E-01  7.07507279E+00
  28   28   28     Se   34  --   2.22677652E+02  3.35781192E+01  2.11696751E-02  7.06877386E+00
  29   29   29     Se   34  --   2.44824820E+02  3.60974839E+01 -5.60451968E-02  7.06031479E+00
  30   30   30     Se   34  --   2.25301149E+02  3.39012316E+01  5.36125611E-02  6.92576140E+00
  31   31   31     Se   34  --   2.21835323E+02  3.41122789E+01  9.38451603E-01  6.73525056E+00
  32   32   32     Se   34  --   2.16215301E+02  5.78110734E+01 -3.69455757E+00  6.80644125E+00
  33   33   33     Se   34  --   2.10554689E+02  3.35115738E+01  5.16183126E-01  6.88588119E+00
  34   34   34     Se   34  --   2.06210370E+02  3.84328418E+01 -4.33273085E-01  7.00202743E+00
  35   35   35     Se   34  --   2.34476592E+02  3.37035423E+01 -6.89556239E-01  7.04030522E+00
  36   36   36     Se   34  --   2.22006646E+02  3.34174911E+01 -6.39935517E-02  7.05074474E+00
  37   37   37     Se   34  --   2.21755484E+02  3.33056145E+01  6.81795647E-01  6.91947571E+00
  38   38   38     Se   34  --   2.23512765E+02  3.62390109E+01  2.01247952E-01  6.99955511E+00
  39   39   39     Se   34  --   2.10929707E+02  3.32914553E+01  2.82949079E-01  6.74255975E+00
  40   40   40     Se   34  --   1.94936327E+02  3.34784589E+01 -7.96387874E-01  6.82827578E+00
  41   41   41     Se   34  --   2.15239185E+02  3.37328994E+01  2.00605228E-01  6.89036032E+00
  42   42   42     Se   34  --   2.08146196E+02  3.33799873E+01  6.10512671E-02  7.00642738E+00
  43   43   43     Se   34  --   2.52812448E+02  3.35346720E+01  2.65673071E-01  7.05203582E+00
  44   44   44     Se   34  --   2.29073751E+02  3.48484592E+01 -1.19199623E-01  7.05234384E+00
  45   45   45     Se   34  --   2.50750655E+02  3.40722919E+01  1.86745802E-01  7.02244293E+00
  46   46   46     Se   34  --   2.25396194E+02  3.58412783E+01  1.58370338E-01  7.09958853E+00
  47   47   47     Se   34  --   2.52013624E+02  3.35120149E+01  9.90207719E-03  7.13270487E+00
  48   48   48     Se   34  --   2.52258465E+02  3.34264027E+01  1.36530738E-02  7.06205576E+00
  49   49   49     Se   34  --   2.12779633E+02  3.94052225E+01 -4.53226011E-01  6.92026658E+00
  50   50   50     Se   34  --   2.14296315E+02  3.34221386E+01 -2.53117905E-01  6.74500007E+00
  51   51   51     Se   34  --   2.05921113E+02  3.37834154E+01  1.21903619E-01  6.81489025E+00
  52   52   52     Se   34  --   2.24216397E+02  3.61140743E+01 -7.24409643E-02  6.89989484E+00
  53   53   53     Se   34  --   2.08128883E+02  3.34423709E+01  2.13462951E-01  7.02106165E+00
  54   54   54     Se   34  --   2.22603456E+02  3.38443107E+01  2.59093078E-01  7.09102506E+00
  55   55   55     Se   34  --   2.11184262E+02  3.38997742E+01  4.09554203E-01  6.93982405E+00
  56   56   56     Se   34  --   2.56731253E+02  3.35561769E+01  9.32188198E-02  7.06303791E+00
  57   57   57     Se   34  --   2.26650741E+02  3.80337581E+01  8.68914699E-01  6.74429748E+00
  58   58   58     Se   34  --   2.02628413E+02  3.40061265E+01 -4.55121548E-01  6.82663693E+00
  59   59   59     Se   34  --   2.14438315E+02  3.35789193E+01  1.70918659E-01  6.89182980E+00
  60   60   60     Se   34  --   2.04638874E+02  3.38325354E+01 -1.24748944E-02  7.00382866E+00
------------------------------------------------------------------------------------------------
  Sum                            9.72477192E+03  1.59794008E+03  1.68714799E-11  3.84000001E+02
```

critic2 took 12.3 s, reading the grids included, with 16 threads (AMD EPYC).

Then they were found with those settings in the hybrid HSE06.

```
       N       E                     dE             d eps       ncg     rms          rms(c)
DAV:   1    -0.412868839681E+03   -0.41287E+03   -0.94105E+00  1424   0.182E+01    0.412E+00
DAV:   2    -0.412619060695E+03    0.24978E+00   -0.13886E+00  1688   0.669E+00    0.267E+00
DAV:   3    -0.412663183941E+03   -0.44123E-01   -0.42011E-01  1760   0.324E+00    0.224E+00
DAV:   4    -0.412633410758E+03    0.29773E-01   -0.76298E-02  1696   0.169E+00    0.165E+00
DAV:   5    -0.412619728350E+03    0.13682E-01   -0.53812E-02  1624   0.101E+00    0.120E+00
DAV:   6    -0.412621132100E+03   -0.14037E-02   -0.18905E-02  1496   0.524E-01    0.925E-01
DAV:   7    -0.412617766120E+03    0.33660E-02   -0.34548E-03   968   0.574E-01    0.683E-01
DAV:   8    -0.412617751746E+03    0.14374E-04   -0.52772E-03  1096   0.282E-01    0.523E-01
DAV:   9    -0.412617162503E+03    0.58924E-03   -0.10497E-03   712   0.307E-01    0.386E-01
DAV:  10    -0.412616920889E+03    0.24161E-03   -0.11137E-03   696   0.193E-01    0.287E-01
DAV:  11    -0.412616782034E+03    0.13886E-03   -0.62359E-04   648   0.250E-01    0.215E-01
DAV:  12    -0.412616677925E+03    0.10411E-03   -0.61755E-04   648   0.165E-01    0.161E-01
DAV:  13    -0.412616609490E+03    0.68435E-04   -0.48281E-04   600   0.222E-01    0.121E-01
DAV:  14    -0.412616558933E+03    0.50557E-04   -0.47253E-04   600   0.150E-01
   1 F= -.41261656E+03 E0= -.41261656E+03  d E =-.664439E-12
```

```
* Integrated atomic properties
# Integrable properties 1 to 4
# Id   cp   ncp   Name  Z   mult     Volume            Pop             Lap          electrons
  1    1    1      O    8   --   1.33916053E+02  9.71113515E+00 -2.65395043E-01  7.63275839E+00
  2    2    2      O    8   --   1.14769345E+02  9.64831086E+00 -1.66715052E-01  7.63626034E+00
  3    3    3      O    8   --   1.15402220E+02  9.60660052E+00  1.74862058E-01  7.63356609E+00
  4    4    4      O    8   --   1.30522130E+02  9.63081502E+00  1.73891447E-01  7.63341484E+00
  5    5    5      Si   14  --   6.04510206E+01  1.20589313E+01 -3.51635489E-02  1.93750658E+00
  6    6    6      Si   14  --   4.89048872E+01  1.11073106E+01 -5.27582322E-03  1.57226897E+00
  7    7    7      Si   14  --   3.72218349E+01  1.11672745E+01  3.65471742E-01  1.24596207E+00
  8    8    8      Si   14  --   4.98203930E+01  1.10405449E+01 -1.63415848E-01  1.60558234E+00
  9    9    9      Si   14  --   5.90753254E+01  1.16043929E+01 -1.17522766E-01  1.92742836E+00
  10   10   10     Si   14  --   6.11541582E+01  1.19359396E+01 -2.91933373E-01  1.94179466E+00
  11   11   11     Si   14  --   5.92892071E+01  1.15916474E+01  1.71716019E-02  1.91801384E+00
  12   12   12     Si   14  --   6.09653510E+01  1.20710107E+01 -1.41926937E-01  1.92985670E+00
  13   13   13     Si   14  --   4.64827588E+01  1.21813273E+01 -1.29358655E-02  1.55050630E+00
  14   14   14     Si   14  --   5.05498068E+01  1.12261979E+01  3.07515599E-02  1.61634403E+00
  15   15   15     Si   14  --   4.64079162E+01  1.12373198E+01 -8.78535521E-02  1.56299880E+00
  16   16   16     Si   14  --   4.99863778E+01  1.13770765E+01 -2.15701493E-01  1.59098959E+00
  17   17   17     Ti   22  --   6.80533025E+01  1.90511239E+01 -9.98500156E-02  1.02951869E+01
  18   18   18     Ti   22  --   6.79524155E+01  1.98101657E+01  3.13750949E+00  1.02971938E+01
  19   19   19     Ti   22  --   6.81339484E+01  1.93559053E+01 -3.54668178E-01  1.02924623E+01
  20   20   20     Ti   22  --   6.83204119E+01  1.93530689E+01 -9.89453791E-05  1.02929471E+01
  21   21   21     Ti   22  --   6.78999255E+01  2.09410605E+01  4.00791053E-01  1.02946190E+01
  22   22   22     Ti   22  --   6.81291067E+01  1.99726514E+01 -1.92245369E-01  1.02974514E+01
  23   23   23     Ti   22  --   6.73234101E+01  2.01283952E+01 -5.85747738E-01  1.02960097E+01
  24   24   24     Ti   22  --   6.75834163E+01  1.97188349E+01 -8.11386267E-02  1.02966225E+01
  25   25   25     Se   34  --   2.27487184E+02  3.39326844E+01 -1.46553603E-01  7.03747362E+00
  26   26   26     Se   34  --   2.48017242E+02  3.34121826E+01 -1.36913083E-01  7.04270682E+00
  27   27   27     Se   34  --   2.36022746E+02  3.46898462E+01  6.09070711E-01  7.06113199E+00
  28   28   28     Se   34  --   2.22549962E+02  3.35681006E+01  3.09543277E-02  7.05882475E+00
  29   29   29     Se   34  --   2.45050513E+02  3.60965380E+01 -6.45107431E-02  7.05985487E+00
  30   30   30     Se   34  --   2.25624597E+02  3.39153132E+01  4.15422316E-02  6.93805882E+00
  31   31   31     Se   34  --   2.22356978E+02  3.41408890E+01  1.01247021E+00  6.76520694E+00
  32   32   32     Se   34  --   2.15947464E+02  5.78206218E+01 -3.89313778E+00  6.81898436E+00
  33   33   33     Se   34  --   2.10470965E+02  3.35282111E+01  5.20415481E-01  6.90506057E+00
  34   34   34     Se   34  --   2.06008267E+02  3.84349918E+01 -4.80456782E-01  7.00676188E+00
  35   35   35     Se   34  --   2.34542074E+02  3.37012543E+01 -7.97441582E-01  7.04091137E+00
  36   36   36     Se   34  --   2.22026017E+02  3.34110826E+01 -1.07500820E-01  7.04553473E+00
  37   37   37     Se   34  --   2.21771695E+02  3.33159459E+01  6.66473315E-01  6.92735828E+00
  38   38   38     Se   34  --   2.23791522E+02  3.62444267E+01  1.95213732E-01  7.00368054E+00
  39   39   39     Se   34  --   2.11347241E+02  3.33223646E+01  2.87080488E-01  6.76866345E+00
  40   40   40     Se   34  --   1.94529898E+02  3.34907550E+01 -7.69682018E-01  6.83652013E+00
  41   41   41     Se   34  --   2.15009991E+02  3.37511122E+01  1.93073386E-01  6.90520219E+00
  42   42   42     Se   34  --   2.07903618E+02  3.33861054E+01  2.66655865E-02  7.00934733E+00
  43   43   43     Se   34  --   2.52701876E+02  3.35315641E+01  2.73270039E-01  7.04744804E+00
  44   44   44     Se   34  --   2.29155243E+02  3.48447821E+01 -1.02545529E-01  7.04758544E+00
  45   45   45     Se   34  --   2.50591531E+02  3.40617720E+01  1.64493433E-01  7.01127954E+00
  46   46   46     Se   34  --   2.25458238E+02  3.58364928E+01  3.86809060E-02  7.09459523E+00
  47   47   47     Se   34  --   2.51717162E+02  3.34986756E+01  1.42125316E-02  7.11889851E+00
  48   48   48     Se   34  --   2.52409538E+02  3.34228459E+01  2.51133353E-02  7.05993855E+00
  49   49   49     Se   34  --   2.13081335E+02  3.94161995E+01 -4.25285863E-01  6.93294826E+00
  50   50   50     Se   34  --   2.14779284E+02  3.34495700E+01 -1.94008457E-01  6.77434242E+00
  51   51   51     Se   34  --   2.05638208E+02  3.37945797E+01  1.10452097E-01  6.82787848E+00
  52   52   52     Se   34  --   2.24266307E+02  3.61304748E+01 -9.01773816E-02  6.91975413E+00
  53   53   53     Se   34  --   2.07765258E+02  3.34415443E+01  2.14789160E-01  7.02291251E+00
  54   54   54     Se   34  --   2.22526863E+02  3.38382759E+01  2.68521976E-01  7.08754367E+00
  55   55   55     Se   34  --   2.11281216E+02  3.39102525E+01  4.03973391E-01  6.94741692E+00
  56   56   56     Se   34  --   2.56715206E+02  3.35532380E+01  6.58245537E-02  7.05853483E+00
  57   57   57     Se   34  --   2.27061689E+02  3.80640151E+01  8.62788570E-01  6.77022914E+00
  58   58   58     Se   34  --   2.02204777E+02  3.40188868E+01 -4.15147602E-01  6.83511938E+00
  59   59   59     Se   34  --   2.14247397E+02  3.35983446E+01  1.80438237E-01  6.90719672E+00
  60   60   60     Se   34  --   2.04398097E+02  3.38390808E+01 -6.50172441E-02  7.00735192E+00
------------------------------------------------------------------------------------------------
  Sum                            9.72477192E+03  1.59794006E+03  4.26714220E-12  3.84000001E+02
```

The error bar is the root of the sum of the squares of the two changes in each element's mean. It covers the settings and the choice between these two functionals, and not the choice of how to divide space.

| Element | First run (e) | Lighter settings (e) | HSE06 (e) | ± |
| --- | --- | --- | --- | --- |
| Ti | +1.660 | +1.661 | +1.705 | 0.043 |
| Si | +2.303 | +2.313 | +2.300 | 0.016 |
| Se | -0.954 | -0.959 | -0.964 | 0.007 |
| O | -1.640 | -1.633 | -1.634 | 0.007 |

Hirshfeld's rule divides space otherwise. It shares the density at each point among the atoms in proportion to their free, neutral densities, and usually gives smaller charges. Here it was applied to the smooth valence density of the first run.

```
* Integrated atomic properties
# Integrable properties 1 to 4
# Id   cp   ncp   Name  Z   mult     Volume            Pop             Lap          electrons
  1    1    1      O    8   --   7.09104513E+01  8.27525150E+00 -2.93647052E+00  6.25999958E+00
  2    2    2      O    8   --   6.27368240E+01  8.25937427E+00 -2.97531173E+00  6.25954465E+00
  3    3    3      O    8   --   6.39480183E+01  8.30880356E+00 -2.95680739E+00  6.25879535E+00
  4    4    4      O    8   --   6.94889932E+01  8.32121256E+00 -2.95331064E+00  6.25470810E+00
  5    5    5      Si   14  --   1.34984980E+02  1.37350564E+01  1.74229872E+00  3.78240019E+00
  6    6    6      Si   14  --   1.46184620E+02  1.35873136E+01  2.83731770E+00  3.70817859E+00
  7    7    7      Si   14  --   1.46994277E+02  1.33846225E+01  3.83106560E+00  3.64541299E+00
  8    8    8      Si   14  --   1.38498284E+02  1.35833692E+01  2.79684531E+00  3.71878315E+00
  9    9    9      Si   14  --   1.31940330E+02  1.36986552E+01  1.75709639E+00  3.78773919E+00
  10   10   10     Si   14  --   1.36987004E+02  1.35788635E+01  1.81052391E+00  3.79532668E+00
  11   11   11     Si   14  --   1.35218233E+02  1.36388178E+01  1.75415430E+00  3.78634252E+00
  12   12   12     Si   14  --   1.40998992E+02  1.44232412E+01  1.82591166E+00  3.78968826E+00
  13   13   13     Si   14  --   1.32275350E+02  1.38792810E+01  2.83443595E+00  3.71579010E+00
  14   14   14     Si   14  --   1.39097284E+02  1.35936664E+01  2.77292544E+00  3.72037873E+00
  15   15   15     Si   14  --   1.36525373E+02  1.36493673E+01  2.77642099E+00  3.70425773E+00
  16   16   16     Si   14  --   1.44968324E+02  1.34249173E+01  2.81082355E+00  3.71904079E+00
  17   17   17     Ti   22  --   1.41781559E+02  2.16800314E+01  1.83025328E+00  1.17515312E+01
  18   18   18     Ti   22  --   1.40720454E+02  2.13732071E+01  1.79361179E+00  1.17504572E+01
  19   19   19     Ti   22  --   1.42604839E+02  2.14560882E+01  1.84854699E+00  1.17480625E+01
  20   20   20     Ti   22  --   1.39397275E+02  2.18719656E+01  1.79801970E+00  1.17502264E+01
  21   21   21     Ti   22  --   1.40771476E+02  2.14287196E+01  1.82937476E+00  1.17499481E+01
  22   22   22     Ti   22  --   1.37104522E+02  2.11574335E+01  1.79935401E+00  1.17522583E+01
  23   23   23     Ti   22  --   1.38465793E+02  2.11281935E+01  1.84511135E+00  1.17519244E+01
  24   24   24     Ti   22  --   1.37241651E+02  2.18739836E+01  1.79226476E+00  1.17533212E+01
  25   25   25     Se   34  --   1.87705188E+02  3.34199155E+01 -1.02715454E+00  6.04486972E+00
  26   26   26     Se   34  --   2.07251011E+02  3.32818677E+01 -8.95645228E-01  6.08858136E+00
  27   27   27     Se   34  --   1.91170898E+02  3.42686838E+01 -9.13183646E-01  6.08824562E+00
  28   28   28     Se   34  --   1.83284958E+02  3.32806548E+01 -8.87505320E-01  6.09971902E+00
  29   29   29     Se   34  --   2.01159899E+02  3.29629386E+01 -8.84510306E-01  6.09915623E+00
  30   30   30     Se   34  --   1.89066988E+02  3.27049630E+01 -8.30119833E-01  6.14252321E+00
  31   31   31     Se   34  --   1.88260305E+02  3.34075733E+01 -7.28658038E-01  6.16045299E+00
  32   32   32     Se   34  --   1.82726608E+02  3.27084486E+01 -8.40289069E-01  6.11880818E+00
  33   33   33     Se   34  --   1.74947010E+02  3.32639214E+01 -9.08418568E-01  6.15384197E+00
  34   34   34     Se   34  --   1.70497434E+02  3.60049220E+01 -1.00470860E+00  6.09430099E+00
  35   35   35     Se   34  --   1.94341725E+02  3.25551742E+01 -1.01072477E+00  6.04603456E+00
  36   36   36     Se   34  --   1.84368144E+02  3.25959470E+01 -9.18514525E-01  6.09957072E+00
  37   37   37     Se   34  --   1.85109145E+02  3.27274114E+01 -8.68440185E-01  6.13966484E+00
  38   38   38     Se   34  --   1.85095020E+02  3.30225022E+01 -8.96258447E-01  6.08791602E+00
  39   39   39     Se   34  --   1.78195297E+02  3.29926590E+01 -7.29985098E-01  6.16585659E+00
  40   40   40     Se   34  --   1.62270799E+02  3.37963245E+01 -8.74475779E-01  6.12775891E+00
  41   41   41     Se   34  --   1.77982909E+02  3.30583971E+01 -9.13786580E-01  6.15793116E+00
  42   42   42     Se   34  --   1.71197120E+02  3.25251788E+01 -9.97525667E-01  6.09388161E+00
  43   43   43     Se   34  --   2.08313708E+02  3.29095493E+01 -1.02557722E+00  6.04792992E+00
  44   44   44     Se   34  --   1.90626063E+02  3.29054472E+01 -9.18996268E-01  6.09903402E+00
  45   45   45     Se   34  --   2.06685197E+02  3.25895873E+01 -8.86002150E-01  6.08974644E+00
  46   46   46     Se   34  --   1.86868408E+02  3.26448177E+01 -8.99670059E-01  6.12464474E+00
  47   47   47     Se   34  --   2.00603905E+02  3.26752857E+01 -8.94326321E-01  6.10659229E+00
  48   48   48     Se   34  --   2.06956995E+02  3.26730407E+01 -8.82274887E-01  6.10041242E+00
  49   49   49     Se   34  --   1.78916019E+02  3.29229771E+01 -8.38411475E-01  6.14552416E+00
  50   50   50     Se   34  --   1.80753433E+02  3.28973707E+01 -7.40489597E-01  6.16215041E+00
  51   51   51     Se   34  --   1.73049932E+02  3.25418605E+01 -8.49784431E-01  6.12021806E+00
  52   52   52     Se   34  --   1.83761405E+02  3.33906233E+01 -9.23345834E-01  6.15780721E+00
  53   53   53     Se   34  --   1.69919969E+02  3.26810757E+01 -9.94243896E-01  6.08779254E+00
  54   54   54     Se   34  --   1.81858917E+02  3.27335400E+01 -1.02468649E+00  6.04832339E+00
  55   55   55     Se   34  --   1.75021936E+02  3.37310764E+01 -8.58863437E-01  6.14914233E+00
  56   56   56     Se   34  --   2.09090055E+02  3.31733075E+01 -8.92590446E-01  6.09723452E+00
  57   57   57     Se   34  --   1.91197648E+02  3.28519961E+01 -7.29534041E-01  6.16629219E+00
  58   58   58     Se   34  --   1.69950033E+02  3.29069780E+01 -8.62064658E-01  6.12394215E+00
  59   59   59     Se   34  --   1.77934522E+02  3.35735066E+01 -9.07677975E-01  6.15877962E+00
  60   60   60     Se   34  --   1.68788410E+02  3.61220897E+01 -1.00601248E+00  6.09120479E+00
------------------------------------------------------------------------------------------------
  Sum                            9.72477192E+03  1.56381305E+03  1.32413014E-09  3.84000001E+02
```

critic2 took 34.1 s, reading the grids included, with 16 threads (Intel(R) Xeon(R) Processor @ 2.80GHz).

| Element | Valence | Mean N | Hirshfeld charge (e) | Bader charge (e) |
| --- | --- | --- | --- | --- |
| Ti | 12 | 11.751 | +0.249 | +1.660 |
| Si | 4 | 3.739 | +0.261 | +2.303 |
| Se | 6 | 6.113 | -0.113 | -0.954 |
| O | 6 | 6.258 | -0.258 | -1.640 |

The nominal charges are oxidation states that were assumed with the composition, and not calculated, so they need not be this structure's. Against them the mean Bader charges are Ti +1.66 for +4 (42%), Si +2.30 for +4 (58%), Se -0.95 for -2 (48%) and O -1.64 for -2 (82%).

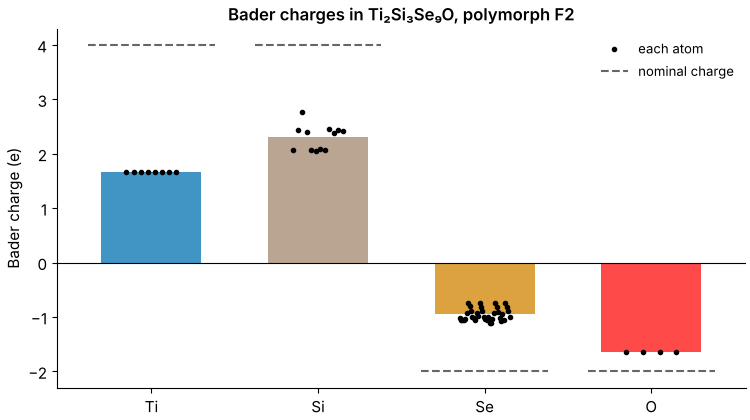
The Bader charge of each atom (dots) and each element's mean (bars), with the assumed nominal charges (dashed).

Neighbours are pairs with no third atom in the sphere that they span, and within 1.2 times either atom's nearest distance, with each distance scaled by the two covalent radii. A contact with under a fifth of the density of the densest one between the same elements is left out, as is one whose line dips twice. Along each pair's straight line the density of all electrons was interpolated, and its least value found. That lies close to the bond critical point of an unbent bond. It is low where closed shells touch, and higher where electrons are shared. Its place divides the distance into two radii.

| Pair | Distance (Å) | In the cell | Least density (e/Å³) | First radius (Å) | Second radius (Å) |
| --- | --- | --- | --- | --- | --- |
| Si3–O2 | 1.616 | 1 | 1.065 | 0.68 | 0.94 |
| Si11–O4 | 1.621 | 1 | 1.051 | 0.68 | 0.94 |
| Si9–O3 | 1.624 | 1 | 1.051 | 0.68 | 0.94 |
| Si2–O1 | 1.627 | 1 | 1.041 | 0.68 | 0.94 |
| Si3–O1 | 1.643 | 1 | 0.997 | 0.67 | 0.97 |
| Si4–O2 | 1.653 | 1 | 0.960 | 0.68 | 0.98 |
| Si12–O4 | 1.657 | 1 | 0.958 | 0.68 | 0.98 |
| Si10–O3 | 1.664 | 1 | 0.943 | 0.68 | 0.98 |
| Si7–Se20 | 2.230 | 1 | 0.677 | 0.80 | 1.43 |
| Si5–Se12 | 2.235 | 1 | 0.666 | 0.80 | 1.43 |
| Si6–Se13 | 2.235 | 1 | 0.675 | 0.83 | 1.41 |
| Si12–Se31 | 2.236 | 1 | 0.677 | 0.80 | 1.43 |
| Si11–Se29 | 2.238 | 1 | 0.693 | 0.83 | 1.41 |
| Si4–Se6 | 2.244 | 1 | 0.678 | 0.83 | 1.41 |
| Si8–Se22 | 2.247 | 1 | 0.660 | 0.81 | 1.44 |
| Si10–Se25 | 2.247 | 1 | 0.674 | 0.81 | 1.44 |
| Si1–Se18 | 2.253 | 1 | 0.669 | 0.83 | 1.42 |
| Si7–Se36 | 2.253 | 1 | 0.666 | 0.83 | 1.42 |
| Si1–Se2 | 2.256 | 1 | 0.654 | 0.81 | 1.44 |
| Si5–Se10 | 2.259 | 1 | 0.660 | 0.81 | 1.45 |
| Si9–Se22 | 2.278 | 1 | 0.636 | 0.82 | 1.46 |
| Si3–Se23 | 2.284 | 2 | 0.645 | 0.82 | 1.46 |
| Si2–Se3 | 2.291 | 1 | 0.633 | 0.82 | 1.47 |
| Si2–Se3 | 2.292 | 1 | 0.631 | 0.83 | 1.47 |
| Si2–Se2 | 2.293 | 1 | 0.621 | 0.83 | 1.47 |
| Si9–Se4 | 2.294 | 1 | 0.632 | 0.83 | 1.47 |
| Si9–Se4 | 2.295 | 1 | 0.630 | 0.83 | 1.47 |
| Si6–Se12 | 2.296 | 1 | 0.612 | 0.83 | 1.47 |
| Si8–Se21 | 2.299 | 1 | 0.620 | 0.85 | 1.45 |
| Si8–Se21 | 2.300 | 1 | 0.619 | 0.85 | 1.45 |
| Si12–Se32 | 2.301 | 2 | 0.622 | 0.83 | 1.47 |
| Si10–Se24 | 2.302 | 2 | 0.622 | 0.83 | 1.47 |
| Si4–Se5 | 2.305 | 2 | 0.619 | 0.83 | 1.48 |
| Si8–Se20 | 2.307 | 1 | 0.599 | 0.83 | 1.48 |
| Si6–Se14 | 2.312 | 2 | 0.605 | 0.86 | 1.46 |
| Si11–Se30 | 2.317 | 1 | 0.604 | 0.83 | 1.48 |
| Si11–Se30 | 2.318 | 1 | 0.604 | 0.83 | 1.48 |
| Si1–Se1 | 2.324 | 1 | 0.592 | 0.86 | 1.46 |
| Si7–Se19 | 2.324 | 1 | 0.591 | 0.86 | 1.46 |
| Si5–Se11 | 2.325 | 2 | 0.593 | 0.86 | 1.46 |
| Si7–Se19 | 2.326 | 1 | 0.590 | 0.86 | 1.47 |
| Si1–Se1 | 2.327 | 1 | 0.590 | 0.86 | 1.47 |
| Ti2–Se8 | 2.337 | 1 | 0.631 | 1.10 | 1.24 |
| Ti4–Se16 | 2.343 | 1 | 0.624 | 1.10 | 1.24 |
| Ti8–Se34 | 2.345 | 1 | 0.619 | 1.10 | 1.24 |
| Ti6–Se27 | 2.347 | 1 | 0.616 | 1.10 | 1.24 |
| Ti5–Se26 | 2.421 | 2 | 0.522 | 1.11 | 1.31 |
| Ti1–Se7 | 2.423 | 1 | 0.521 | 1.11 | 1.31 |
| Ti1–Se7 | 2.424 | 1 | 0.520 | 1.12 | 1.31 |
| Ti7–Se15 | 2.430 | 1 | 0.515 | 1.12 | 1.31 |
| Ti3–Se33 | 2.433 | 2 | 0.513 | 1.12 | 1.31 |
| Ti7–Se15 | 2.435 | 1 | 0.510 | 1.12 | 1.31 |
| Ti6–Se9 | 2.479 | 2 | 0.471 | 1.14 | 1.34 |
| Ti2–Se28 | 2.481 | 1 | 0.468 | 1.14 | 1.34 |
| Ti8–Se35 | 2.481 | 1 | 0.469 | 1.14 | 1.34 |
| Ti2–Se28 | 2.482 | 1 | 0.467 | 1.14 | 1.34 |
| Ti8–Se35 | 2.483 | 1 | 0.468 | 1.14 | 1.34 |
| Ti4–Se17 | 2.484 | 1 | 0.468 | 1.14 | 1.34 |
| Ti4–Se17 | 2.485 | 1 | 0.468 | 1.14 | 1.34 |
| Ti7–Se31 | 2.487 | 1 | 0.441 | 1.12 | 1.37 |
| Ti5–Se25 | 2.501 | 1 | 0.450 | 1.13 | 1.38 |
| Ti3–Se13 | 2.520 | 1 | 0.421 | 1.13 | 1.39 |
| Ti1–Se6 | 2.528 | 1 | 0.429 | 1.14 | 1.39 |
| Ti2–Se10 | 2.644 | 1 | 0.342 | 1.19 | 1.45 |
| Ti2–Se10 | 2.645 | 1 | 0.342 | 1.19 | 1.45 |
| Ti8–Se36 | 2.650 | 1 | 0.338 | 1.19 | 1.46 |
| Ti8–Se36 | 2.652 | 1 | 0.337 | 1.19 | 1.46 |
| Ti4–Se18 | 2.674 | 1 | 0.323 | 1.18 | 1.50 |
| Ti5–Se28 | 2.674 | 1 | 0.309 | 1.20 | 1.47 |
| Ti6–Se29 | 2.674 | 1 | 0.323 | 1.18 | 1.50 |
| Ti7–Se35 | 2.674 | 1 | 0.308 | 1.20 | 1.47 |
| Ti1–Se9 | 2.675 | 1 | 0.307 | 1.20 | 1.47 |
| Ti4–Se18 | 2.675 | 1 | 0.323 | 1.18 | 1.50 |
| Ti6–Se29 | 2.675 | 1 | 0.322 | 1.18 | 1.50 |
| Ti3–Se16 | 2.682 | 1 | 0.304 | 1.21 | 1.48 |
| Ti3–Se16 | 2.684 | 1 | 0.303 | 1.21 | 1.48 |
| Ti7–Se34 | 2.689 | 1 | 0.301 | 1.21 | 1.48 |
| Ti7–Se34 | 2.690 | 1 | 0.301 | 1.21 | 1.48 |
| Ti3–Se17 | 2.705 | 1 | 0.290 | 1.19 | 1.51 |
| Ti1–Se27 | 2.717 | 2 | 0.286 | 1.22 | 1.49 |
| Ti5–Se8 | 2.726 | 2 | 0.281 | 1.23 | 1.50 |
| Ti6–Se30 | 3.029 | 1 | 0.157 | 1.30 | 1.73 |
| Ti4–Se1 | 3.033 | 1 | 0.156 | 1.30 | 1.73 |
| Ti8–Se19 | 3.038 | 1 | 0.152 | 1.31 | 1.73 |
| Ti2–Se11 | 3.098 | 1 | 0.135 | 1.33 | 1.77 |

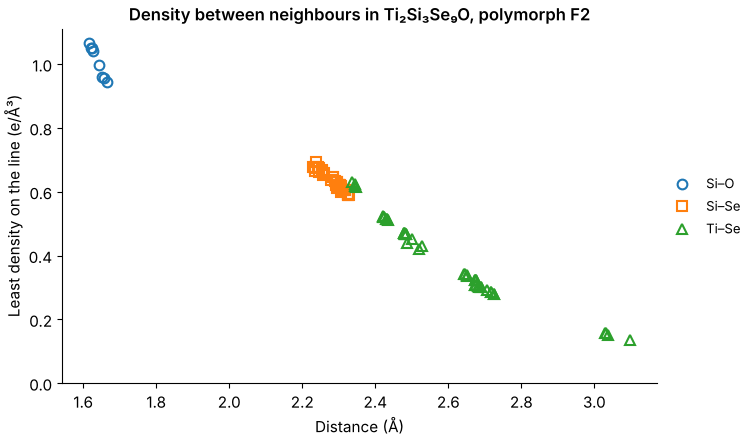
The least electron density on the straight line between each pair of neighbours, against their distance.

This is the density in e/Å³ along the densest contact of each pair of elements, against the share of the way from the first atom to the second.

| Share | Si–O, 1.62 Å | Si–Se, 2.24 Å | Ti–Se, 2.34 Å |
| --- | --- | --- | --- |
| 0.15 | 35.7 | 12.8 | 10.4 |
| 0.20 | 14.8 | 3.55 | 7.03 |
| 0.25 | 5.88 | 1.26 | 3.89 |
| 0.30 | 2.51 | 0.771 | 2.01 |
| 0.35 | 1.37 | 0.695 | 1.12 |
| 0.40 | 1.08 | 0.699 | 0.748 |
| 0.45 | 1.11 | 0.724 | 0.636 |
| 0.50 | 1.29 | 0.77 | 0.65 |
| 0.55 | 1.6 | 0.846 | 0.738 |
| 0.60 | 2.04 | 0.961 | 0.882 |
| 0.65 | 2.67 | 1.15 | 1.09 |
| 0.70 | 3.53 | 1.61 | 1.49 |
| 0.75 | 4.63 | 3.2 | 2.71 |
| 0.80 | 5.94 | 9.69 | 7.83 |
| 0.85 | 8.16 | 34.4 | 29.2 |

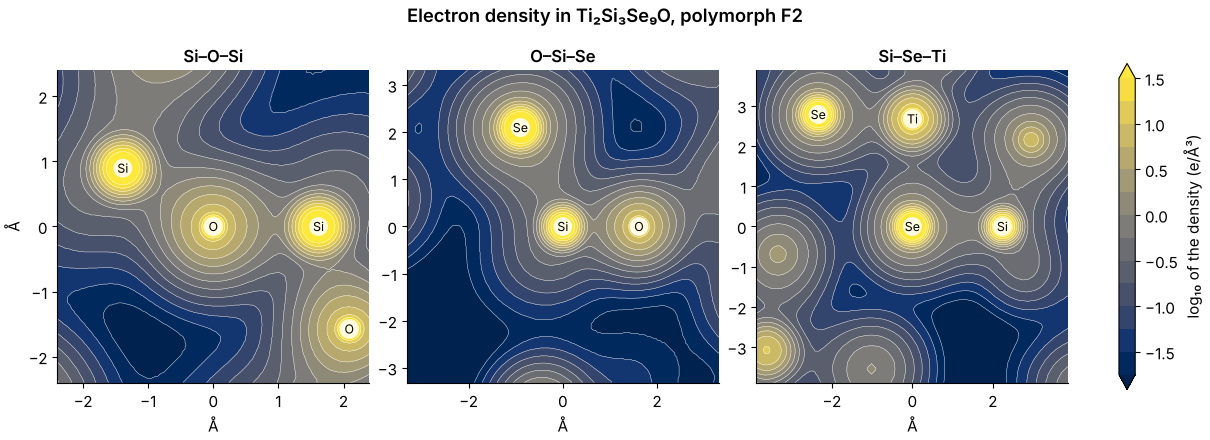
The density of all electrons in planes through Si–O–Si, O–Si–Se and Si–Se–Ti, with contours a quarter of a decade apart. Atoms within 0.35 Å of a plane are labelled.

The electron localisation function, ELF, is near 1 where electrons pair, 0.5 in a uniform gas, and near 0 between closed shells. It was found from the smooth valence orbitals on a grid of 24×90×180 points, so it is only qualitative near a nucleus, and means nothing inside the cores. These are its values along the same lines.

| Share | Si–O | Si–Se | Ti–Se |
| --- | --- | --- | --- |
| 0.25 | 0.30 | 0.79 | 0.76 |
| 0.30 | 0.49 | 0.88 | 0.61 |
| 0.35 | 0.65 | 0.91 | 0.40 |
| 0.40 | 0.75 | 0.91 | 0.32 |
| 0.45 | 0.80 | 0.90 | 0.41 |
| 0.50 | 0.83 | 0.89 | 0.60 |
| 0.55 | 0.85 | 0.87 | 0.76 |
| 0.60 | 0.85 | 0.84 | 0.83 |
| 0.65 | 0.84 | 0.81 | 0.84 |
| 0.70 | 0.81 | 0.75 | 0.82 |
| 0.75 | 0.74 | 0.66 | 0.77 |

| Pair | Mean ELF where the density is least |
| --- | --- |
| Si–O | 0.76 |
| Si–Se | 0.90 |
| Ti–Se | 0.34 |

Only the outer shell of Si counts in this ELF, which raises it beside that element even where a bond is ionic. A high value there doesn't show covalent bonding.

Its maxima above 0.6 that lie over 0.45 Å from every nucleus mark bonding pairs, lone pairs, or the closed outer shell of an anion or a cation. One this close to a heavy atom can lie inside its core. In a void with almost no density the function is unreliable. Those over 0.5 Å beyond the nearest atom's covalent radius aren't listed. This is the highest beside each site.

| Nearest site | ELF | Fractional position | Distance (Å) | Next nearest | Its distance (Å) |
| --- | --- | --- | --- | --- | --- |
| Se24 | 0.94 | 0.917 0.756 0.206 | 0.91 | Si10 | 2.70 |
| Se23 | 0.94 | 0.375 0.867 0.289 | 0.89 | Si3 | 2.68 |
| Se5 | 0.94 | 0.417 0.244 0.194 | 0.93 | Si4 | 2.75 |
| Se21 | 0.94 | 0.833 0.700 0.356 | 0.91 | Si8 | 2.69 |
| Se32 | 0.94 | 0.583 0.622 0.794 | 0.87 | Si12 | 2.69 |
| Se4 | 0.94 | 0.875 0.378 0.261 | 0.93 | Si9 | 2.71 |
| Se3 | 0.94 | 0.292 0.267 0.394 | 0.88 | Si2 | 2.73 |
| Se30 | 0.94 | 0.542 0.989 0.883 | 0.86 | Si11 | 2.78 |
| Se19 | 0.94 | 0.750 0.833 0.483 | 0.88 | Si7 | 2.78 |
| Se22 | 0.94 | 0.500 0.433 0.411 | 0.88 | Si8 | 2.64 |
| Se1 | 0.94 | 0.250 0.344 0.483 | 0.86 | Se22 | 2.85 |
| Se11 | 0.94 | 0.042 0.489 0.883 | 0.88 | Si5 | 2.80 |
| Se14 | 0.94 | 0.125 0.122 0.772 | 0.88 | Si6 | 2.70 |
| Se2 | 0.94 | 0.542 0.044 0.489 | 0.85 | Si2 | 2.63 |
| Se20 | 0.94 | 0.042 0.544 0.500 | 0.87 | Si7 | 2.64 |
| Se12 | 0.94 | 0.750 0.189 0.917 | 0.89 | Si5 | 2.58 |
| Se10 | 0.93 | 0.500 0.267 0.017 | 0.82 | Si5 | 2.71 |
| Se36 | 0.93 | 0.167 0.611 0.617 | 0.83 | Si7 | 2.77 |
| Se18 | 0.93 | 0.708 0.111 0.611 | 0.79 | Si1 | 2.75 |
| Se29 | 0.93 | 0.000 0.756 0.011 | 0.79 | Si11 | 2.76 |
| Se6 | 0.93 | 0.917 0.933 0.206 | 0.88 | Si4 | 2.77 |
| Se25 | 0.93 | 0.333 0.456 0.206 | 0.84 | Si10 | 2.66 |
| Se8 | 0.93 | 0.958 0.378 0.128 | 0.92 | Ti2 | 3.16 |
| Se27 | 0.92 | 0.458 0.867 0.122 | 0.83 | Ti6 | 3.10 |
| Si3 | 0.92 | 0.042 0.944 0.328 | 0.89 | Se23 | 1.40 |
| Se13 | 0.92 | 0.583 0.411 0.817 | 0.92 | Si6 | 2.72 |
| Se35 | 0.92 | 0.208 0.978 0.600 | 0.88 | Ti8 | 3.11 |
| Se9 | 0.92 | 0.000 0.122 0.994 | 0.93 | Ti6 | 3.15 |
| Se17 | 0.92 | 0.708 0.478 0.594 | 0.91 | Ti4 | 3.13 |
| Se34 | 0.92 | 0.625 0.722 0.722 | 0.79 | Ti8 | 3.01 |
| Se28 | 0.92 | 0.500 0.633 0.994 | 0.92 | Se29 | 3.08 |
| Se31 | 0.92 | 0.167 0.922 0.811 | 0.88 | Si12 | 2.70 |
| Se7 | 0.92 | 0.458 0.222 0.106 | 0.88 | Se10 | 3.01 |
| Se16 | 0.91 | 0.125 0.222 0.717 | 0.78 | Se14 | 2.71 |
| Si12 | 0.91 | 0.292 0.700 0.833 | 0.92 | Se32 | 1.39 |
| Si9 | 0.91 | 0.333 0.467 0.350 | 0.95 | Se22 | 1.33 |
| Se33 | 0.91 | 0.125 0.578 0.711 | 0.88 | Ti3 | 3.07 |
| Si4 | 0.91 | 0.083 0.156 0.233 | 0.91 | Se5 | 1.40 |
| Se15 | 0.91 | 0.625 0.078 0.700 | 0.84 | Se18 | 2.98 |
| Si2 | 0.91 | 0.792 0.100 0.439 | 0.95 | Se2 | 1.35 |
| Si10 | 0.91 | 0.583 0.667 0.239 | 0.93 | Se24 | 1.37 |
| Si11 | 0.91 | 0.250 0.889 0.917 | 0.90 | Se30 | 1.42 |
| Se26 | 0.91 | 0.958 0.733 0.117 | 0.82 | Ti5 | 3.00 |
| Si8 | 0.90 | 0.500 0.644 0.406 | 0.88 | Se21 | 1.43 |
| Si1 | 0.90 | 0.750 0.156 0.506 | 0.87 | Se2 | 1.39 |
| Si7 | 0.90 | 0.250 0.656 0.511 | 0.93 | Se20 | 1.31 |
| Si6 | 0.90 | 0.583 0.222 0.856 | 0.93 | Se12 | 1.37 |
| Si5 | 0.90 | 0.750 0.400 0.922 | 0.97 | Se11 | 1.36 |
| O1 | 0.88 | 0.833 0.989 0.394 | 0.58 | Si3 | 1.90 |
| O3 | 0.88 | 0.333 0.600 0.306 | 0.57 | Si10 | 1.86 |
| O4 | 0.88 | 0.042 0.733 0.906 | 0.60 | Si11 | 1.83 |
| O2 | 0.87 | 0.875 0.111 0.300 | 0.63 | Si4 | 1.85 |
| Ti7 | 0.85 | 0.042 0.878 0.706 | 0.52 | Se34 | 2.17 |
| Ti3 | 0.85 | 0.750 0.378 0.706 | 0.52 | Se16 | 2.17 |
| Ti8 | 0.85 | 0.792 0.778 0.622 | 0.50 | Se36 | 2.18 |
| Ti5 | 0.85 | 0.333 0.544 0.106 | 0.53 | Se8 | 2.22 |
| Ti4 | 0.85 | 0.292 0.278 0.617 | 0.48 | Se18 | 2.22 |
| Ti6 | 0.85 | 0.500 0.956 0.000 | 0.50 | Se9 | 2.37 |
| Ti1 | 0.85 | 0.833 0.022 0.106 | 0.55 | Se27 | 2.18 |
| Ti2 | 0.85 | 0.875 0.433 0.022 | 0.54 | Se10 | 2.13 |

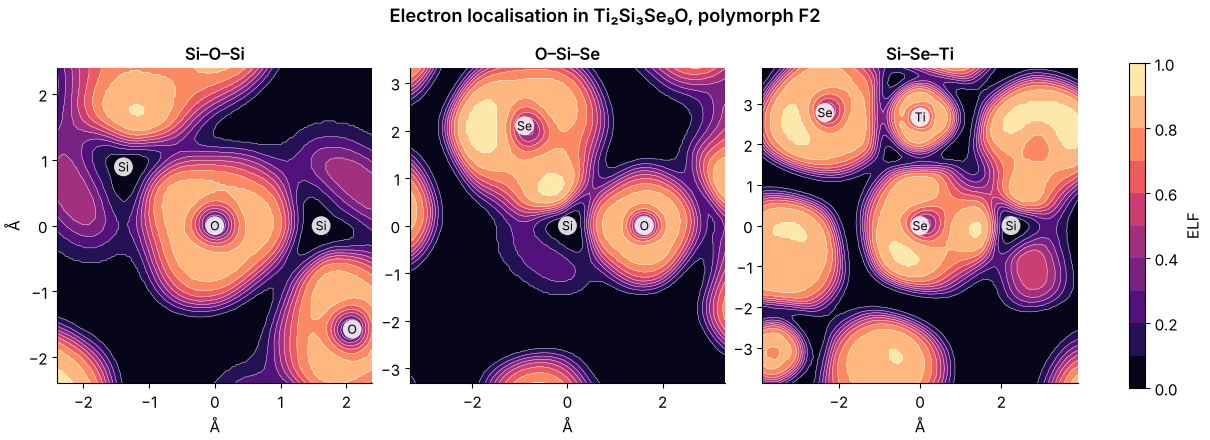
The electron localisation function of the valence electrons in planes through Si–O–Si, O–Si–Se and Si–Se–Ti. Atoms within 0.35 Å of a plane are labelled, and values inside their cores mean nothing. Any specks or ragged edges where the density is low are numerical noise.

VASP averages an electron's electrostatic energy in the smooth density over a small sphere round each nucleus. Between atoms of one element, a lower energy tends to bind the core electrons more tightly. It isn't a core level, which also feels exchange and correlation, and the true shape of the atom's own shells inside its sphere. So calculated core levels can split by more or less. These are VASP's values in eV, with the atoms in order of atomic number.

```
 average (electrostatic) potential at core
       1-122.4786       2-122.0642       3-122.0632       4-122.4534       5 -90.9441
       6 -90.7533       7 -90.4385       8 -89.9036       9 -90.3997      10 -90.1055
      11 -90.8218      12 -90.4658      13 -90.2676      14 -89.8971      15 -90.6185
      16 -90.3377      17-106.5070      18-106.7182      19-106.9620      20-107.1944
      21-106.4875      22-106.7816      23-106.8912      24-107.1299      25 -60.2235
      26 -59.7723      27 -59.5981      28 -59.1146      29 -58.7948      30 -58.3637
      31 -58.3865      32 -58.7867      33 -58.8948      34 -59.1745      35 -59.7430
      36 -59.1981      37 -58.8509      38 -59.2204      39 -58.7213      40 -59.2185
      41 -59.2689      42 -59.6489      43 -60.1752      44 -59.6144      45 -59.5245
      46 -59.2109      47 -59.1615      48 -58.7893      49 -58.3492      50 -58.3661
      51 -58.7951      52 -58.8429      53 -59.2501      54 -59.7670      55 -58.7950
      56 -59.2465      57 -58.7382      58 -59.1850      59 -59.2592      60 -59.6100
```

| Site | Energy at the core (eV) | Below the element's mean (eV) | Madelung potential of the Bader charges (V) | Of the nominal charges (V) |
| --- | --- | --- | --- | --- |
| Ti1 | -106.507 | -0.33 | -13.15 | -34.89 |
| Ti2 | -106.718 | -0.12 | -11.37 | -26.41 |
| Ti3 | -106.962 | +0.13 | -12.39 | -28.77 |
| Ti4 | -107.194 | +0.36 | -10.14 | -20.63 |
| Ti5 | -106.487 | -0.35 | -13.23 | -34.13 |
| Ti6 | -106.782 | -0.05 | -11.22 | -27.39 |
| Ti7 | -106.891 | +0.06 | -12.64 | -29.53 |
| Ti8 | -107.130 | +0.30 | -9.87 | -20.07 |
| Si1 | -90.944 | +0.53 | -13.18 | -22.04 |
| Si2 | -90.753 | +0.34 | -21.06 | -31.42 |
| Si3 | -90.439 | +0.03 | -28.66 | -40.20 |
| Si4 | -89.904 | -0.51 | -23.33 | -42.25 |
| Si5 | -90.400 | -0.01 | -14.87 | -28.18 |
| Si6 | -90.106 | -0.31 | -16.68 | -34.22 |
| Si7 | -90.822 | +0.41 | -13.29 | -21.08 |
| Si8 | -90.466 | +0.05 | -15.34 | -27.30 |
| Si9 | -90.268 | -0.15 | -22.86 | -37.26 |
| Si10 | -89.897 | -0.52 | -22.72 | -40.31 |
| Si11 | -90.618 | +0.21 | -21.02 | -31.72 |
| Si12 | -90.338 | -0.08 | -22.49 | -36.86 |
| Se1 | -60.224 | +1.07 | +13.26 | +29.40 |
| Se2 | -59.772 | +0.62 | +13.03 | +27.32 |
| Se3 | -59.598 | +0.44 | +11.87 | +21.67 |
| Se4 | -59.115 | -0.04 | +9.20 | +13.46 |
| Se5 | -58.795 | -0.36 | +7.92 | +9.55 |
| Se6 | -58.364 | -0.79 | +7.95 | +11.68 |
| Se7 | -58.386 | -0.77 | +5.60 | +11.73 |
| Se8 | -58.787 | -0.37 | +6.62 | +15.02 |
| Se9 | -58.895 | -0.26 | +9.21 | +21.02 |
| Se10 | -59.175 | +0.02 | +10.69 | +21.92 |
| Se11 | -59.743 | +0.59 | +11.82 | +24.01 |
| Se12 | -59.198 | +0.04 | +11.46 | +21.11 |
| Se13 | -58.851 | -0.31 | +9.68 | +19.69 |
| Se14 | -59.220 | +0.06 | +8.51 | +15.20 |
| Se15 | -58.721 | -0.44 | +5.37 | +15.54 |
| Se16 | -59.218 | +0.06 | +9.57 | +24.41 |
| Se17 | -59.269 | +0.11 | +10.34 | +27.70 |
| Se18 | -59.649 | +0.49 | +12.05 | +28.32 |
| Se19 | -60.175 | +1.02 | +13.57 | +30.81 |
| Se20 | -59.614 | +0.46 | +12.82 | +27.84 |
| Se21 | -59.525 | +0.37 | +11.03 | +23.50 |
| Se22 | -59.211 | +0.05 | +12.02 | +22.71 |
| Se23 | -59.161 | 0.00 | +9.97 | +14.73 |
| Se24 | -58.789 | -0.37 | +8.40 | +11.34 |
| Se25 | -58.349 | -0.81 | +8.19 | +12.75 |
| Se26 | -58.366 | -0.79 | +5.78 | +12.69 |
| Se27 | -58.795 | -0.36 | +6.98 | +15.15 |
| Se28 | -58.843 | -0.31 | +9.54 | +23.21 |
| Se29 | -59.250 | +0.09 | +11.26 | +22.38 |
| Se30 | -59.767 | +0.61 | +12.34 | +22.06 |
| Se31 | -58.795 | -0.36 | +9.39 | +18.04 |
| Se32 | -59.246 | +0.09 | +9.45 | +15.95 |
| Se33 | -58.738 | -0.42 | +5.73 | +16.30 |
| Se34 | -59.185 | +0.03 | +9.40 | +23.77 |
| Se35 | -59.259 | +0.10 | +10.49 | +28.00 |
| Se36 | -59.610 | +0.45 | +12.25 | +28.88 |
| O1 | -122.479 | +0.21 | +25.65 | +38.08 |
| O2 | -122.064 | -0.20 | +25.16 | +33.69 |
| O3 | -122.063 | -0.20 | +25.31 | +36.03 |
| O4 | -122.453 | +0.19 | +25.50 | +38.11 |

The Madelung potentials are Ewald sums over point charges at the other nuclei. A higher one binds electrons more tightly, but it leaves out the atom's own charge and the shapes of its neighbours, so it need not follow small shifts. Their energy, E = ½ Σ qV, is -10.17 eV per atom with the Bader charges and -35.07 with the nominal ones.

## Thermal expansion and heat capacity of polymorph F2

The phonons here are calculated in the learned interatomic potential that was used for the structure search.

A harmonic crystal doesn't expand. A real one does because its frequencies change with strain, so that straining it can lower the phonons' free energy at the cost of some elastic energy. Two routes are taken. The first expands to first order about the static structure, which gives every direction. The second finds the least of the free energy over several volumes, which also gives the bulk modulus against temperature, but it keeps the static shape of the cell at each volume. Neither includes the change of frequency that the phonons' own amplitudes bring.

Polymorph F2 is an ensemble of orderings, and the values are those of ordering F2-1 (P1, 60 atoms) alone. It stands for 96% of the weight at 300 K, which is its own and that of any other orderings that weren't calculated and are assigned to it. It is periodic, so disorder among the sites isn't included.

### Polymorph F2

The ordering (P1, 60 atoms) was taken from DFT and relaxed again in the learned potential, since phonons need a structure at rest in the forces that are used. Its volume went from 24.018 to 23.283 Å³ per atom, a change of −3.1%, and the furthest that an atom moved within the cell was 0.083 Å. The conventional cell is then a = 3.523, b = 14.156 and c = 28.130 Å, with α = 86.2°, β = 86.4° and γ = 90.0°.

The force constants come from moving each of the 60 atoms of the primitive cell by ±0.02 Å along three axes, in a supercell of 1680 atoms whose shortest repeat is 36.2 Å. On a mesh of 20×6×2 wave vectors, which avoids Γ, the frequencies reach 32.95 THz and average 7.02 THz. The lowest is 0.17 THz, so none is imaginary.

The mesh's modes are spread as follows, per atom of the crystal. Each mode is divided among the elements by their shares of its kinetic energy.

| Frequency (THz) | All | O | Si | Ti | Se |
| --- | --- | --- | --- | --- | --- |
| 0.00 to 1.10 | 0.0539 | 0.0008 | 0.0043 | 0.0060 | 0.0429 |
| 1.10 to 2.20 | 0.2810 | 0.0058 | 0.0178 | 0.0182 | 0.2391 |
| 2.20 to 3.30 | 0.5076 | 0.0078 | 0.0295 | 0.0409 | 0.4294 |
| 3.30 to 4.39 | 0.4358 | 0.0066 | 0.0242 | 0.0320 | 0.3730 |
| 4.39 to 5.49 | 0.3367 | 0.0053 | 0.0255 | 0.0198 | 0.2861 |
| 5.49 to 6.59 | 0.1668 | 0.0029 | 0.0039 | 0.0287 | 0.1313 |
| 6.59 to 7.69 | 0.2126 | 0.0295 | 0.0056 | 0.0692 | 0.1084 |
| 7.69 to 8.79 | 0.0989 | 0.0257 | 0.0029 | 0.0398 | 0.0305 |
| 8.79 to 9.89 | 0.2183 | 0.0328 | 0.0285 | 0.0943 | 0.0627 |
| 9.89 to 10.99 | 0.0917 | 0.0023 | 0.0186 | 0.0461 | 0.0246 |
| 10.99 to 12.08 | 0.1067 | 0.0067 | 0.0781 | 0.0013 | 0.0207 |
| 12.08 to 13.18 | 0.1300 | 0.0020 | 0.1053 | 0.0023 | 0.0203 |
| 13.18 to 14.28 | 0.1350 | 0.0029 | 0.1128 | 0.0012 | 0.0181 |
| 14.28 to 15.38 | 0.0724 | 0.0020 | 0.0606 | 0.0003 | 0.0094 |
| 15.38 to 16.48 | 0.0193 | 0.0004 | 0.0162 | 0.0001 | 0.0026 |
| 18.68 to 19.77 | 0.0117 | 0.0021 | 0.0094 | 0.0000 | 0.0001 |
| 19.77 to 20.87 | 0.0433 | 0.0096 | 0.0333 | 0.0000 | 0.0004 |
| 20.87 to 21.97 | 0.0117 | 0.0028 | 0.0088 | 0.0000 | 0.0001 |
| 28.56 to 29.66 | 0.0067 | 0.0052 | 0.0015 | 0.0000 | 0.0000 |
| 29.66 to 30.76 | 0.0306 | 0.0236 | 0.0070 | 0.0000 | 0.0000 |
| 30.76 to 31.86 | 0.0228 | 0.0178 | 0.0049 | 0.0000 | 0.0000 |
| 31.86 to 32.96 | 0.0067 | 0.0053 | 0.0014 | 0.0000 | 0.0000 |

#### Heat capacity and entropy

With x = hν/kT, a mode adds k·x²eˣ/(eˣ − 1)² to the heat capacity, k[x/(eˣ − 1) − ln(1 − e⁻ˣ)] to the entropy, and hν/2 + kT ln(1 − e⁻ˣ) to the free energy. These are averaged over the mesh, and given per atom. The mean square frequency is 81.00 THz², which corresponds to a Debye temperature of (h/k)·√(5⟨ν²⟩/3) = 558 K.

| T (K) | Free energy (meV) | Energy (meV) | Entropy (k) | Cv (k) | Cv (J/(g K)) |
| --- | --- | --- | --- | --- | --- |
| 0 | 43.52 | 43.52 | 0.0000 | 0.0000 | 0.0000 |
| 30 | 43.39 | 43.82 | 0.1660 | 0.3749 | 0.0516 |
| 40 | 43.19 | 44.25 | 0.3059 | 0.6086 | 0.0837 |
| 50 | 42.86 | 44.87 | 0.4657 | 0.8286 | 0.1140 |
| 75 | 41.40 | 47.16 | 0.8916 | 1.2799 | 0.1760 |
| 100 | 39.03 | 50.30 | 1.3081 | 1.6155 | 0.2222 |
| 125 | 35.78 | 54.07 | 1.6972 | 1.8707 | 0.2573 |
| 150 | 31.74 | 58.32 | 2.0565 | 2.0673 | 0.2844 |
| 200 | 21.47 | 67.86 | 2.6917 | 2.3404 | 0.3219 |
| 250 | 8.67 | 78.34 | 3.2339 | 2.5130 | 0.3457 |
| 300 | −6.29 | 89.43 | 3.7029 | 2.6276 | 0.3614 |
| 350 | −23.15 | 100.94 | 4.1142 | 2.7071 | 0.3723 |
| 400 | −41.68 | 112.73 | 4.4796 | 2.7643 | 0.3802 |
| 450 | −61.70 | 124.74 | 4.8078 | 2.8066 | 0.3860 |
| 500 | −83.07 | 136.90 | 5.1052 | 2.8388 | 0.3905 |
| 600 | −129.37 | 161.57 | 5.6271 | 2.8835 | 0.3966 |
| 700 | −179.83 | 186.55 | 6.0739 | 2.9121 | 0.4006 |
| 800 | −233.89 | 211.73 | 6.4641 | 2.9315 | 0.4032 |
| 900 | −291.11 | 237.06 | 6.8102 | 2.9452 | 0.4051 |
| 1000 | −351.16 | 262.48 | 7.1211 | 2.9552 | 0.4065 |

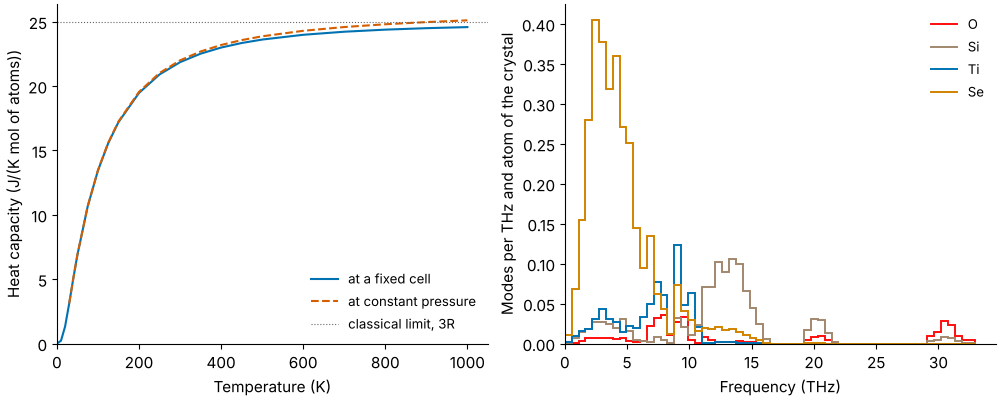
The lattice's heat capacity in F2 (left), and the density of the phonons from which it comes, divided among the elements by their shares of each mode's kinetic energy (right).

#### Stiffness

The cell was strained by ±0.6% in each of the six Voigt directions, with shears as engineering strains, and its atoms were relaxed each time. x, y and z are the Cartesian axes in which the conventional cell's unit vectors are a = (1.000, −0.001, 0.001), b = (0.001, 1.000, 0.000), c = (0.062, 0.066, 0.996). Stresses are in GPa, and positive in tension.

| Strain | xx | yy | zz | yz | xz | xy | Energy (meV/atom) | Largest shift (Å) |
| --- | --- | --- | --- | --- | --- | --- | --- | --- |
| +xx | 0.747 | 0.052 | 0.061 | 0.015 | 0.000 | 0.000 | 0.330 | 0.009 |
| −xx | −0.774 | −0.053 | −0.063 | −0.015 | −0.001 | 0.000 | 0.338 | 0.009 |
| +yy | 0.050 | 0.155 | 0.100 | 0.019 | −0.001 | 0.000 | 0.072 | 0.026 |
| −yy | −0.055 | −0.174 | −0.109 | −0.021 | 0.000 | 0.000 | 0.075 | 0.025 |
| +zz | 0.059 | 0.100 | 0.318 | 0.073 | −0.001 | 0.000 | 0.142 | 0.037 |
| −zz | −0.064 | −0.109 | −0.338 | −0.076 | 0.000 | 0.000 | 0.149 | 0.036 |
| +yz | 0.014 | 0.018 | 0.072 | 0.099 | 0.000 | 0.000 | 0.043 | 0.022 |
| −yz | −0.016 | −0.022 | −0.078 | −0.100 | 0.000 | 0.000 | 0.046 | 0.021 |
| +xz | 0.002 | 0.000 | 0.000 | 0.000 | 0.061 | 0.015 | 0.027 | 0.037 |
| −xz | 0.001 | 0.000 | 0.001 | 0.000 | −0.062 | −0.015 | 0.030 | 0.036 |
| +xy | 0.000 | −0.002 | −0.002 | −0.001 | 0.015 | 0.055 | 0.027 | 0.024 |
| −xy | 0.001 | −0.002 | −0.001 | −0.001 | −0.015 | −0.055 | 0.027 | 0.023 |

Each column of the stiffness is the difference between two such stresses over 0.012. So C₁₁ = (0.747 − (−0.774))/0.012 = 126.7 GPa. Making the matrix symmetric and giving it the relaxed structure's symmetry changes no entry by more than 0.1 GPa.

| C (GPa) | xx | yy | zz | yz | xz | xy |
| --- | --- | --- | --- | --- | --- | --- |
| xx | 126.7 | 8.8 | 10.3 | 2.5 | 0.1 | −0.1 |
| yy | 8.8 | 27.4 | 17.4 | 3.3 | 0.0 | 0.0 |
| zz | 10.3 | 17.4 | 54.7 | 12.5 | 0.0 | 0.0 |
| yz | 2.5 | 3.3 | 12.5 | 16.6 | 0.0 | 0.0 |
| xz | 0.1 | 0.0 | 0.0 | 0.0 | 10.3 | 2.5 |
| xy | −0.1 | 0.0 | 0.0 | 0.0 | 2.5 | 9.2 |

Its least eigenvalue is 7.2 GPa, so it resists every strain. Its inverse is the compliance S, and one over the sum of S's upper left nine entries is the static bulk modulus under even pressure, 21.7 GPa.

#### Grüneisen parameters

The force constants were calculated again in each of the twelve strained cells. A mode with eigenvector e and angular frequency ω then has γᵢ = −⟨e|∂D/∂εᵢ|e⟩/(2ω²) = −∂ln ω/∂εᵢ, where D is the dynamical matrix, and its volume parameter is the mean of γ along x, y and z. The optical modes at Γ are these. Modes within 0.005 THz share their mean. No separate long-range electric term is added to the phonons, so the splitting of longitudinal from transverse optical modes is missing at Γ and rough near it.

| Mode | THz | Mostly | γ xx | γ yy | γ zz | γ volume |
| --- | --- | --- | --- | --- | --- | --- |
| 4 | 0.49 | Se 78% | −1.50 | 0.06 | −2.41 | −1.28 |
| 5 | 0.58 | Se 79% | 1.42 | 3.41 | 3.59 | 2.81 |
| 6 | 0.59 | Se 79% | 1.65 | 6.27 | 0.43 | 2.78 |
| 7 | 0.62 | Se 78% | 1.17 | 2.17 | 4.21 | 2.52 |
| 8 | 0.67 | Se 79% | −0.36 | 0.58 | −0.12 | 0.03 |
| 9 | 0.77 | Se 79% | 1.25 | 5.38 | 1.36 | 2.67 |
| 10 | 0.89 | Se 77% | 2.10 | 6.50 | 1.51 | 3.37 |
| 11 | 0.94 | Se 80% | 1.83 | 6.23 | 3.10 | 3.72 |
| 12 | 1.03 | Se 88% | −0.49 | 0.27 | 0.35 | 0.04 |
| 13 | 1.08 | Se 82% | 1.00 | 3.12 | 2.67 | 2.26 |
| 14 | 1.13 | Se 80% | −0.09 | 2.23 | 0.76 | 0.97 |
| 15 | 1.15 | Se 80% | 1.48 | 3.84 | 2.88 | 2.73 |
| 16 | 1.19 | Se 81% | 1.73 | 5.38 | 3.09 | 3.40 |
| 17 | 1.23 | Se 78% | 1.42 | 5.57 | 2.42 | 3.14 |
| 18 | 1.26 | Se 86% | −0.54 | 0.20 | 0.46 | 0.04 |
| 19 | 1.28 | Se 81% | 1.07 | 2.64 | 3.45 | 2.39 |
| 20 | 1.37 | Se 83% | 1.22 | 4.07 | 1.94 | 2.41 |
| 21 | 1.40 | Se 81% | −0.23 | 0.60 | 0.32 | 0.23 |
| 22 | 1.48 | Se 82% | 0.62 | 1.80 | 2.88 | 1.77 |
| 23 | 1.49 | Se 86% | −0.04 | 0.47 | 0.84 | 0.42 |
| 24 | 1.53 | Se 82% | −0.41 | 0.50 | 1.01 | 0.36 |
| 25 | 1.53 | Se 83% | 1.19 | 2.54 | 2.84 | 2.19 |
| 26 | 1.63 | Se 83% | 0.63 | 2.30 | 2.07 | 1.66 |
| 27 | 1.67 | Se 87% | 0.05 | 0.69 | 1.06 | 0.60 |
| 28 | 1.68 | Se 84% | 0.75 | 2.44 | 1.55 | 1.58 |
| 29 | 1.78 | Se 83% | −0.05 | 0.60 | 0.33 | 0.29 |
| 30 | 1.80 | Se 86% | 0.99 | 2.01 | 2.56 | 1.85 |
| 31 | 1.88 | Se 84% | 0.84 | 1.41 | 1.82 | 1.36 |
| 32 | 1.91 | Se 82% | 0.45 | 1.39 | 1.72 | 1.19 |
| 33 | 1.92 | Se 82% | 0.45 | 1.39 | 1.72 | 1.19 |
| 34 | 2.03 | Se 85% | 0.52 | 1.12 | 2.54 | 1.39 |
| 35 | 2.06 | Se 81% | 0.03 | 0.64 | 0.27 | 0.32 |
| 36 | 2.17 | Se 82% | −0.23 | 0.73 | 0.39 | 0.29 |
| 37 | 2.21 | Se 86% | 0.65 | 1.41 | 2.73 | 1.60 |
| 38 | 2.23 | Se 88% | −0.06 | 0.09 | 0.91 | 0.31 |
| 39 | 2.29 | Se 87% | 0.49 | 1.18 | 1.46 | 1.04 |
| 40 | 2.31 | Se 86% | 0.25 | 0.95 | 1.42 | 0.87 |
| 41 | 2.31 | Se 85% | 0.25 | 0.95 | 1.42 | 0.87 |
| 42 | 2.38 | Se 86% | 0.46 | 1.52 | 2.02 | 1.33 |
| 43 | 2.41 | Se 88% | −0.43 | 0.37 | −0.13 | −0.06 |
| 44 | 2.46 | Se 87% | 0.48 | 1.06 | 2.26 | 1.27 |
| 45 | 2.49 | Se 91% | 0.27 | 0.94 | 2.03 | 1.08 |
| 46 | 2.56 | Se 88% | −0.19 | 0.08 | 0.22 | 0.04 |
| 47 | 2.58 | Se 83% | 0.04 | 0.71 | 2.06 | 0.94 |
| 48 | 2.62 | Se 84% | 0.30 | 1.10 | 2.10 | 1.17 |
| 49 | 2.63 | Se 84% | 0.05 | 0.47 | 1.12 | 0.55 |
| 50 | 2.67 | Se 89% | 0.27 | 1.19 | 2.76 | 1.41 |
| 51 | 2.71 | Se 88% | 0.32 | 1.12 | 1.85 | 1.10 |
| 52 | 2.72 | Se 90% | −0.15 | 0.40 | 0.55 | 0.26 |
| 53 | 2.74 | Se 82% | 0.25 | 1.33 | 2.41 | 1.33 |
| 54 | 2.80 | Se 79% | 0.10 | 0.25 | 0.29 | 0.22 |
| 55 | 2.83 | Se 80% | 0.34 | 1.22 | 2.01 | 1.19 |
| 56 | 2.96 | Se 91% | 0.15 | 0.76 | 1.03 | 0.65 |
| 57 | 2.97 | Se 73% | 0.35 | 0.83 | 0.53 | 0.57 |
| 58 | 3.02 | Se 78% | 0.00 | 0.60 | 0.99 | 0.53 |
| 59 | 3.02 | Se 89% | 0.00 | 0.60 | 0.99 | 0.53 |
| 60 | 3.03 | Se 90% | 0.17 | 0.85 | 1.57 | 0.87 |
| 61 | 3.05 | Se 83% | 0.03 | 0.30 | 0.40 | 0.24 |
| 62 | 3.08 | Se 76% | 0.14 | 0.64 | 0.45 | 0.41 |
| 63 | 3.12 | Se 89% | 0.05 | 0.96 | 1.45 | 0.82 |
| 64 | 3.19 | Se 78% | 0.00 | 0.46 | 0.28 | 0.25 |
| 65 | 3.24 | Se 85% | −0.51 | 1.05 | 0.75 | 0.43 |
| 66 | 3.26 | Se 91% | 0.39 | 0.64 | 0.77 | 0.60 |
| 67 | 3.29 | Se 82% | −0.61 | 0.86 | 0.70 | 0.32 |
| 68 | 3.32 | Se 87% | 0.38 | 0.39 | 0.83 | 0.53 |
| 69 | 3.32 | Se 88% | −0.48 | 0.61 | 0.42 | 0.19 |
| 70 | 3.39 | Se 84% | −0.02 | 1.29 | 1.04 | 0.77 |
| 71 | 3.41 | Se 90% | 0.22 | 0.61 | 0.99 | 0.61 |
| 72 | 3.51 | Se 83% | 0.22 | 0.39 | 0.65 | 0.42 |
| 73 | 3.73 | Se 88% | 0.04 | 0.33 | 0.84 | 0.40 |
| 74 | 3.85 | Se 85% | 0.15 | 0.36 | 0.76 | 0.42 |
| 75 | 3.91 | Se 90% | 0.26 | 0.45 | 0.02 | 0.24 |
| 76 | 3.92 | Se 89% | 0.14 | 0.20 | 0.85 | 0.39 |
| 77 | 3.93 | Se 90% | 0.09 | 0.33 | 0.33 | 0.25 |
| 78 | 3.94 | Se 88% | 0.11 | 0.35 | 0.87 | 0.44 |
| 79 | 4.02 | Se 92% | 0.22 | 0.36 | 0.73 | 0.44 |
| 80 | 4.06 | Se 92% | 0.45 | 0.64 | 0.14 | 0.41 |
| 81 | 4.07 | Se 91% | 0.19 | 0.83 | 0.04 | 0.35 |
| 82 | 4.11 | Se 90% | 0.33 | 0.49 | 0.86 | 0.56 |
| 83 | 4.14 | Se 90% | 0.19 | 0.28 | 0.71 | 0.40 |
| 84 | 4.18 | Se 86% | 0.32 | 0.29 | 0.85 | 0.49 |
| 85 | 4.37 | Se 84% | 0.26 | 0.15 | 0.90 | 0.44 |
| 86 | 4.54 | Se 84% | 0.39 | 0.13 | 0.66 | 0.39 |
| 87 | 4.56 | Se 83% | 0.27 | 0.15 | 0.45 | 0.29 |
| 88 | 4.63 | Se 86% | 0.48 | 0.20 | 0.41 | 0.36 |
| 89 | 4.79 | Se 85% | 0.19 | 0.00 | 0.47 | 0.22 |
| 90 | 4.86 | Se 78% | 0.48 | 0.12 | 0.35 | 0.32 |
| 91 | 4.96 | Se 75% | 0.55 | 0.27 | 0.60 | 0.47 |
| 92 | 5.08 | Se 95% | 0.77 | 0.28 | 0.64 | 0.56 |
| 93 | 5.12 | Se 90% | 0.55 | 0.35 | 0.29 | 0.40 |
| 94 | 5.13 | Se 91% | 0.40 | 0.29 | 0.50 | 0.39 |
| 95 | 5.14 | Ti 58% | −1.71 | 0.58 | −0.24 | −0.46 |
| 96 | 5.20 | Se 92% | 0.69 | 0.44 | 0.61 | 0.58 |
| 97 | 5.23 | Se 91% | 0.58 | 0.42 | 0.51 | 0.50 |
| 98 | 5.32 | Ti 65% | −1.35 | 0.74 | 0.97 | 0.12 |
| 99 | 5.39 | Ti 65% | −1.39 | 1.07 | 0.67 | 0.12 |
| 100 | 5.50 | Ti 64% | −1.47 | 0.84 | 0.60 | −0.01 |
| 101 | 5.68 | Se 94% | 0.68 | 0.14 | 0.37 | 0.40 |
| 102 | 5.73 | Ti 64% | −1.28 | 0.70 | −0.63 | −0.40 |
| 103 | 5.74 | Se 94% | 0.69 | 0.19 | 0.42 | 0.43 |
| 104 | 5.85 | Se 96% | 0.78 | 0.46 | 0.31 | 0.52 |
| 105 | 5.89 | Se 96% | 0.78 | 0.53 | 0.30 | 0.54 |
| 106 | 5.97 | Ti 68% | −1.68 | 0.80 | 0.22 | −0.22 |
| 107 | 5.98 | Ti 69% | −1.14 | 0.69 | −0.35 | −0.27 |
| 108 | 5.99 | Ti 68% | −1.59 | 0.53 | 0.39 | −0.22 |
| 109 | 6.00 | Se 90% | 0.60 | 0.13 | 0.41 | 0.38 |
| 110 | 6.03 | Se 90% | 0.58 | 0.11 | 0.39 | 0.36 |
| 111 | 6.17 | Se 90% | 0.62 | 0.09 | 0.10 | 0.27 |
| 112 | 6.41 | Se 80% | 0.51 | 0.34 | 0.66 | 0.51 |
| 113 | 6.71 | O 91% | −0.49 | 0.46 | −0.18 | −0.07 |
| 114 | 6.76 | Se 98% | 0.82 | 0.25 | 0.38 | 0.48 |
| 115 | 6.81 | Se 96% | 0.66 | 0.18 | 0.60 | 0.48 |
| 116 | 6.83 | O 86% | −0.47 | 0.15 | −0.15 | −0.16 |
| 117 | 7.06 | Se 83% | 0.43 | 0.25 | 0.38 | 0.35 |
| 118 | 7.10 | Ti 51% | −1.26 | 0.31 | 1.19 | 0.08 |
| 119 | 7.12 | O 87% | −0.44 | 0.09 | −0.16 | −0.17 |
| 120 | 7.16 | Se 98% | 0.66 | 0.29 | 0.35 | 0.43 |
| 121 | 7.42 | Se 57% | −0.08 | 0.20 | 0.61 | 0.24 |
| 122 | 7.52 | Ti 65% | −0.17 | 0.34 | 0.76 | 0.31 |
| 123 | 7.57 | O 84% | −0.28 | 0.18 | 0.10 | 0.00 |
| 124 | 7.59 | Ti 59% | −0.29 | 0.39 | 0.90 | 0.33 |
| 125 | 7.83 | Se 46% | 0.24 | −0.01 | 0.44 | 0.23 |
| 126 | 8.87 | Ti 67% | 0.65 | 0.00 | 0.26 | 0.31 |
| 127 | 8.92 | Ti 67% | 0.64 | 0.04 | 0.31 | 0.33 |
| 128 | 9.00 | Ti 56% | 0.52 | 0.04 | 0.16 | 0.24 |
| 129 | 9.08 | Ti 45% | 0.62 | 0.03 | 0.27 | 0.31 |
| 130 | 9.21 | O 38% | 0.64 | 0.28 | 0.61 | 0.51 |
| 131 | 9.27 | Ti 37% | 0.81 | 0.14 | 0.19 | 0.38 |
| 132 | 9.39 | Ti 43% | 0.78 | 0.07 | 0.45 | 0.43 |
| 133 | 9.40 | Ti 63% | 1.11 | 0.11 | 0.24 | 0.49 |
| 134 | 9.44 | Ti 59% | 1.03 | 0.11 | 0.31 | 0.48 |
| 135 | 9.60 | Ti 59% | 1.01 | 0.21 | 0.24 | 0.49 |
| 136 | 9.74 | Ti 58% | 0.93 | 0.19 | 0.24 | 0.45 |
| 137 | 9.79 | O 41% | 0.97 | 0.07 | 0.36 | 0.47 |
| 138 | 9.86 | O 32% | 0.96 | 0.16 | 0.47 | 0.53 |
| 139 | 10.10 | O 42% | 0.83 | 0.20 | 0.45 | 0.49 |
| 140 | 10.36 | Si 76% | 1.64 | 0.14 | −0.03 | 0.58 |
| 141 | 10.38 | Si 76% | 1.60 | 0.13 | −0.21 | 0.51 |
| 142 | 10.45 | Si 76% | 1.65 | 0.18 | −0.06 | 0.59 |
| 143 | 10.57 | Ti 69% | 0.12 | 0.00 | 0.43 | 0.18 |
| 144 | 10.59 | Ti 69% | 0.21 | −0.01 | 0.49 | 0.23 |
| 145 | 10.64 | Si 76% | 1.64 | 0.31 | 0.11 | 0.69 |
| 146 | 10.67 | Ti 69% | 0.31 | 0.13 | 0.41 | 0.28 |
| 147 | 10.69 | Ti 70% | 0.26 | 0.11 | 0.37 | 0.25 |
| 148 | 10.79 | Si 78% | 1.56 | 0.06 | −0.14 | 0.49 |
| 149 | 11.03 | Si 77% | 1.62 | 0.13 | 0.02 | 0.59 |
| 150 | 11.04 | Si 76% | 1.55 | 0.15 | 0.16 | 0.62 |
| 151 | 11.10 | Si 77% | 1.55 | 0.14 | −0.01 | 0.56 |
| 152 | 11.10 | Si 77% | 1.55 | 0.14 | −0.01 | 0.56 |
| 153 | 11.33 | Si 77% | 1.50 | 0.25 | 0.09 | 0.61 |
| 154 | 11.38 | Si 76% | 1.50 | 0.28 | 0.12 | 0.63 |
| 155 | 11.87 | Si 78% | 1.47 | 0.22 | 0.19 | 0.63 |
| 156 | 12.05 | Si 75% | 0.27 | 0.12 | 0.45 | 0.28 |
| 157 | 12.19 | Si 52% | 0.50 | 0.12 | 0.68 | 0.43 |
| 158 | 12.64 | Si 78% | 0.16 | 0.30 | 0.60 | 0.35 |
| 159 | 13.33 | Si 80% | −0.01 | 0.01 | 0.56 | 0.19 |
| 160 | 13.57 | Si 80% | 0.01 | 0.02 | 0.71 | 0.25 |
| 161 | 13.81 | Si 81% | 0.13 | 0.19 | 0.44 | 0.25 |
| 162 | 14.41 | Si 84% | 0.70 | 0.13 | 0.36 | 0.40 |
| 163 | 14.55 | Si 83% | 0.59 | 0.12 | 0.33 | 0.35 |
| 164 | 14.77 | Si 82% | 0.41 | 0.03 | 0.21 | 0.21 |
| 165 | 14.91 | Si 85% | 0.88 | 0.10 | 0.02 | 0.34 |
| 166 | 15.27 | Si 83% | 0.41 | 0.02 | 0.33 | 0.25 |
| 167 | 15.34 | Si 84% | 0.67 | 0.20 | 0.30 | 0.39 |
| 168 | 15.53 | Si 82% | 0.66 | 0.09 | 0.18 | 0.31 |
| 169 | 15.62 | Si 83% | 0.52 | 0.06 | 0.30 | 0.29 |
| 170 | 15.83 | Si 83% | 0.71 | 0.19 | 0.16 | 0.36 |
| 171 | 15.85 | Si 85% | 0.69 | 0.08 | 0.31 | 0.36 |
| 172 | 16.35 | Si 85% | 0.80 | 0.20 | 0.26 | 0.42 |
| 173 | 20.46 | Si 79% | 0.21 | 0.12 | 0.67 | 0.33 |
| 174 | 20.53 | Si 83% | 0.45 | 0.17 | 0.53 | 0.38 |
| 175 | 20.85 | Si 74% | 0.26 | 0.28 | 0.35 | 0.30 |
| 176 | 21.45 | Si 76% | 0.23 | 0.24 | 0.75 | 0.41 |
| 177 | 30.74 | O 76% | −0.02 | −0.12 | −0.21 | −0.11 |
| 178 | 31.29 | O 76% | −0.02 | −0.15 | −0.20 | −0.12 |
| 179 | 31.60 | O 76% | −0.18 | −0.16 | −0.22 | −0.19 |
| 180 | 32.88 | O 79% | −0.05 | −0.31 | −0.18 | −0.18 |

Over the whole mesh, with the branches numbered by frequency at each wave vector:

| Branch | Range (THz) | Mean γ | Its standard deviation | Heat capacity at 300 K (k) | Mostly |
| --- | --- | --- | --- | --- | --- |
| 1 | 0.17 to 1.73 | 1.33 | 0.88 | 0.997 | Se 84% |
| 2 | 0.29 to 1.86 | 1.01 | 0.79 | 0.996 | Se 83% |
| 3 | 0.41 to 1.88 | 1.10 | 0.84 | 0.996 | Se 83% |
| 4 | 0.45 to 1.91 | 1.29 | 0.72 | 0.995 | Se 84% |
| 5 | 0.55 to 2.10 | 1.17 | 0.97 | 0.995 | Se 86% |
| 6 | 0.66 to 2.24 | 1.28 | 0.85 | 0.994 | Se 85% |
| 7 | 0.69 to 2.25 | 1.41 | 0.68 | 0.994 | Se 85% |
| 8 | 0.76 to 2.30 | 1.20 | 0.50 | 0.994 | Se 85% |
| 9 | 0.79 to 2.33 | 1.21 | 0.73 | 0.994 | Se 85% |
| 10 | 0.85 to 2.40 | 1.20 | 0.73 | 0.993 | Se 85% |
| 11 | 0.90 to 2.42 | 1.14 | 0.57 | 0.993 | Se 86% |
| 12 | 0.96 to 2.44 | 1.27 | 0.63 | 0.993 | Se 86% |
| 13 | 0.99 to 2.50 | 1.16 | 0.51 | 0.992 | Se 85% |
| 14 | 1.01 to 2.54 | 1.11 | 0.37 | 0.992 | Se 86% |
| 15 | 1.05 to 2.58 | 1.21 | 0.57 | 0.992 | Se 85% |
| 16 | 1.12 to 2.59 | 1.12 | 0.46 | 0.991 | Se 86% |
| 17 | 1.19 to 2.61 | 1.17 | 0.54 | 0.991 | Se 86% |
| 18 | 1.25 to 2.65 | 1.13 | 0.52 | 0.991 | Se 86% |
| 19 | 1.31 to 2.66 | 0.97 | 0.35 | 0.990 | Se 86% |
| 20 | 1.36 to 2.69 | 1.02 | 0.52 | 0.990 | Se 85% |
| 21 | 1.43 to 2.73 | 0.84 | 0.26 | 0.990 | Se 86% |
| 22 | 1.48 to 2.75 | 0.91 | 0.25 | 0.989 | Se 84% |
| 23 | 1.53 to 2.79 | 0.87 | 0.20 | 0.989 | Se 87% |
| 24 | 1.56 to 2.83 | 0.90 | 0.20 | 0.989 | Se 86% |
| 25 | 1.58 to 2.86 | 0.94 | 0.25 | 0.988 | Se 84% |
| 26 | 1.62 to 2.88 | 0.97 | 0.33 | 0.988 | Se 85% |
| 27 | 1.69 to 2.90 | 0.85 | 0.19 | 0.987 | Se 84% |
| 28 | 1.73 to 2.90 | 0.91 | 0.26 | 0.987 | Se 83% |
| 29 | 1.77 to 2.92 | 0.91 | 0.25 | 0.987 | Se 83% |
| 30 | 1.81 to 2.93 | 0.87 | 0.18 | 0.987 | Se 82% |
| 31 | 1.84 to 2.97 | 0.97 | 0.24 | 0.986 | Se 84% |
| 32 | 1.92 to 3.06 | 0.82 | 0.22 | 0.986 | Se 83% |
| 33 | 1.95 to 3.07 | 0.83 | 0.21 | 0.985 | Se 83% |
| 34 | 2.03 to 3.09 | 0.91 | 0.21 | 0.985 | Se 84% |
| 35 | 2.10 to 3.13 | 0.76 | 0.16 | 0.984 | Se 82% |
| 36 | 2.20 to 3.16 | 0.83 | 0.18 | 0.984 | Se 84% |
| 37 | 2.21 to 3.18 | 0.82 | 0.21 | 0.984 | Se 83% |
| 38 | 2.25 to 3.22 | 0.76 | 0.22 | 0.983 | Se 84% |
| 39 | 2.28 to 3.27 | 0.73 | 0.28 | 0.983 | Se 83% |
| 40 | 2.31 to 3.45 | 0.75 | 0.14 | 0.982 | Se 81% |
| 41 | 2.34 to 3.47 | 0.73 | 0.17 | 0.982 | Se 82% |
| 42 | 2.38 to 3.49 | 0.76 | 0.20 | 0.981 | Se 82% |
| 43 | 2.43 to 3.51 | 0.73 | 0.21 | 0.981 | Se 83% |
| 44 | 2.44 to 3.53 | 0.78 | 0.17 | 0.980 | Se 83% |
| 45 | 2.48 to 3.56 | 0.79 | 0.17 | 0.980 | Se 83% |
| 46 | 2.57 to 3.57 | 0.75 | 0.11 | 0.980 | Se 82% |
| 47 | 2.60 to 3.59 | 0.72 | 0.11 | 0.979 | Se 83% |
| 48 | 2.62 to 3.62 | 0.71 | 0.16 | 0.979 | Se 83% |
| 49 | 2.65 to 3.65 | 0.69 | 0.16 | 0.978 | Se 85% |
| 50 | 2.66 to 3.68 | 0.77 | 0.20 | 0.978 | Se 85% |
| 51 | 2.69 to 3.71 | 0.76 | 0.18 | 0.977 | Se 86% |
| 52 | 2.74 to 3.74 | 0.71 | 0.20 | 0.977 | Se 87% |
| 53 | 2.75 to 3.81 | 0.66 | 0.19 | 0.976 | Se 85% |
| 54 | 2.80 to 3.83 | 0.65 | 0.21 | 0.975 | Se 85% |
| 55 | 2.86 to 3.86 | 0.68 | 0.13 | 0.975 | Se 84% |
| 56 | 2.94 to 3.89 | 0.75 | 0.07 | 0.974 | Se 85% |
| 57 | 2.99 to 3.90 | 0.68 | 0.13 | 0.973 | Se 84% |
| 58 | 3.00 to 3.96 | 0.73 | 0.17 | 0.973 | Se 85% |
| 59 | 3.02 to 3.97 | 0.72 | 0.19 | 0.972 | Se 84% |
| 60 | 3.04 to 3.99 | 0.63 | 0.22 | 0.972 | Se 84% |
| 61 | 3.07 to 4.05 | 0.66 | 0.23 | 0.971 | Se 84% |
| 62 | 3.10 to 4.07 | 0.66 | 0.16 | 0.971 | Se 84% |
| 63 | 3.12 to 4.10 | 0.68 | 0.11 | 0.970 | Se 85% |
| 64 | 3.22 to 4.11 | 0.66 | 0.23 | 0.970 | Se 86% |
| 65 | 3.27 to 4.15 | 0.71 | 0.14 | 0.969 | Se 87% |
| 66 | 3.28 to 4.18 | 0.68 | 0.09 | 0.968 | Se 86% |
| 67 | 3.31 to 4.22 | 0.63 | 0.11 | 0.968 | Se 87% |
| 68 | 3.32 to 4.25 | 0.60 | 0.17 | 0.967 | Se 87% |
| 69 | 3.35 to 4.29 | 0.66 | 0.21 | 0.967 | Se 88% |
| 70 | 3.40 to 4.32 | 0.57 | 0.08 | 0.966 | Se 85% |
| 71 | 3.42 to 4.37 | 0.69 | 0.11 | 0.965 | Se 88% |
| 72 | 3.50 to 4.42 | 0.63 | 0.12 | 0.965 | Se 87% |
| 73 | 3.71 to 4.45 | 0.57 | 0.17 | 0.964 | Se 88% |
| 74 | 3.80 to 4.50 | 0.38 | 0.08 | 0.963 | Se 86% |
| 75 | 3.85 to 4.60 | 0.44 | 0.10 | 0.962 | Se 85% |
| 76 | 3.91 to 4.62 | 0.42 | 0.07 | 0.961 | Se 83% |
| 77 | 3.95 to 4.66 | 0.42 | 0.10 | 0.960 | Se 83% |
| 78 | 3.96 to 4.74 | 0.51 | 0.11 | 0.959 | Se 84% |
| 79 | 4.02 to 4.82 | 0.53 | 0.09 | 0.958 | Se 87% |
| 80 | 4.06 to 4.85 | 0.50 | 0.07 | 0.958 | Se 85% |
| 81 | 4.10 to 4.86 | 0.45 | 0.06 | 0.957 | Se 86% |
| 82 | 4.12 to 4.91 | 0.52 | 0.13 | 0.956 | Se 87% |
| 83 | 4.14 to 4.94 | 0.49 | 0.11 | 0.955 | Se 87% |
| 84 | 4.19 to 4.99 | 0.39 | 0.13 | 0.955 | Se 84% |
| 85 | 4.37 to 5.03 | 0.49 | 0.08 | 0.953 | Se 83% |
| 86 | 4.51 to 5.03 | 0.49 | 0.15 | 0.952 | Se 86% |
| 87 | 4.54 to 5.04 | 0.48 | 0.13 | 0.952 | Se 88% |
| 88 | 4.56 to 5.11 | 0.52 | 0.10 | 0.951 | Se 87% |
| 89 | 4.72 to 5.12 | 0.41 | 0.12 | 0.950 | Se 87% |
| 90 | 4.74 to 5.23 | 0.37 | 0.09 | 0.948 | Se 83% |
| 91 | 4.84 to 5.25 | 0.44 | 0.05 | 0.947 | Se 84% |
| 92 | 5.00 to 5.28 | 0.45 | 0.06 | 0.946 | Se 90% |
| 93 | 5.02 to 5.35 | 0.36 | 0.09 | 0.945 | Se 87% |
| 94 | 5.08 to 5.41 | 0.42 | 0.09 | 0.944 | Se 88% |
| 95 | 5.10 to 5.46 | 0.34 | 0.25 | 0.943 | Se 82% |
| 96 | 5.17 to 5.58 | 0.42 | 0.10 | 0.941 | Se 91% |
| 97 | 5.21 to 5.70 | 0.38 | 0.20 | 0.938 | Se 87% |
| 98 | 5.36 to 5.73 | 0.41 | 0.14 | 0.937 | Se 83% |
| 99 | 5.43 to 5.76 | 0.47 | 0.16 | 0.936 | Se 84% |
| 100 | 5.53 to 5.79 | 0.47 | 0.20 | 0.935 | Se 84% |
| 101 | 5.60 to 6.26 | 0.27 | 0.18 | 0.928 | Se 81% |
| 102 | 5.74 to 6.32 | 0.43 | 0.06 | 0.927 | Se 85% |
| 103 | 5.80 to 6.33 | 0.34 | 0.10 | 0.925 | Se 77% |
| 104 | 5.83 to 6.43 | 0.39 | 0.18 | 0.923 | Se 73% |
| 105 | 5.88 to 6.65 | 0.48 | 0.08 | 0.917 | Se 72% |
| 106 | 5.99 to 6.69 | 0.48 | 0.07 | 0.916 | Se 75% |
| 107 | 6.01 to 6.81 | 0.44 | 0.09 | 0.914 | Se 83% |
| 108 | 6.04 to 6.84 | 0.43 | 0.29 | 0.913 | Se 59% |
| 109 | 6.10 to 6.98 | 0.44 | 0.20 | 0.909 | Se 64% |
| 110 | 6.15 to 7.05 | 0.37 | 0.25 | 0.908 | Se 77% |
| 111 | 6.17 to 7.05 | 0.35 | 0.29 | 0.907 | Se 72% |
| 112 | 6.40 to 7.15 | 0.53 | 0.20 | 0.903 | Se 52% |
| 113 | 6.72 to 7.39 | 0.43 | 0.21 | 0.899 | Se 43% |
| 114 | 6.76 to 7.46 | 0.38 | 0.24 | 0.896 | Se 43% |
| 115 | 6.80 to 7.62 | 0.35 | 0.26 | 0.894 | Se 45% |
| 116 | 6.85 to 7.64 | 0.32 | 0.31 | 0.892 | Ti 39% |
| 117 | 7.01 to 7.68 | 0.43 | 0.18 | 0.891 | Se 43% |
| 118 | 7.10 to 7.77 | 0.29 | 0.13 | 0.889 | Se 36% |
| 119 | 7.13 to 7.81 | 0.17 | 0.18 | 0.887 | O 34% |
| 120 | 7.15 to 7.83 | 0.26 | 0.13 | 0.885 | Se 40% |
| 121 | 7.41 to 7.87 | 0.30 | 0.19 | 0.883 | Ti 52% |
| 122 | 7.53 to 7.96 | 0.38 | 0.12 | 0.880 | Ti 64% |
| 123 | 7.57 to 8.01 | 0.32 | 0.13 | 0.879 | Ti 45% |
| 124 | 7.59 to 8.11 | 0.24 | 0.16 | 0.876 | O 43% |
| 125 | 7.81 to 8.60 | 0.23 | 0.06 | 0.866 | O 51% |
| 126 | 8.70 to 8.98 | 0.38 | 0.05 | 0.849 | Ti 54% |
| 127 | 8.71 to 9.02 | 0.41 | 0.09 | 0.847 | Ti 52% |
| 128 | 8.78 to 9.05 | 0.35 | 0.10 | 0.846 | Ti 49% |
| 129 | 8.87 to 9.09 | 0.42 | 0.10 | 0.845 | Ti 53% |
| 130 | 8.94 to 9.21 | 0.44 | 0.04 | 0.843 | Ti 30% |
| 131 | 8.97 to 9.27 | 0.43 | 0.04 | 0.841 | Ti 36% |
| 132 | 8.99 to 9.38 | 0.44 | 0.06 | 0.840 | Ti 53% |
| 133 | 9.09 to 9.41 | 0.50 | 0.05 | 0.837 | Ti 62% |
| 134 | 9.17 to 9.45 | 0.49 | 0.06 | 0.835 | Ti 56% |
| 135 | 9.25 to 9.61 | 0.46 | 0.09 | 0.832 | Ti 59% |
| 136 | 9.35 to 9.72 | 0.46 | 0.10 | 0.829 | Ti 57% |
| 137 | 9.52 to 9.79 | 0.51 | 0.03 | 0.824 | O 35% |
| 138 | 9.54 to 9.85 | 0.52 | 0.04 | 0.823 | O 35% |
| 139 | 9.75 to 10.09 | 0.51 | 0.02 | 0.816 | O 42% |
| 140 | 10.19 to 10.46 | 0.18 | 0.16 | 0.802 | Ti 61% |
| 141 | 10.20 to 10.49 | 0.22 | 0.09 | 0.801 | Ti 61% |
| 142 | 10.23 to 10.53 | 0.23 | 0.14 | 0.800 | Ti 57% |
| 143 | 10.29 to 10.56 | 0.20 | 0.07 | 0.798 | Ti 66% |
| 144 | 10.58 to 11.40 | 0.49 | 0.09 | 0.773 | Si 53% |
| 145 | 10.66 to 11.52 | 0.50 | 0.12 | 0.770 | Si 71% |
| 146 | 10.67 to 11.64 | 0.59 | 0.14 | 0.767 | Si 66% |
| 147 | 10.69 to 12.08 | 0.55 | 0.10 | 0.759 | Si 68% |
| 148 | 10.84 to 12.47 | 0.52 | 0.05 | 0.750 | Si 77% |
| 149 | 11.06 to 12.47 | 0.53 | 0.08 | 0.746 | Si 79% |
| 150 | 11.07 to 12.59 | 0.54 | 0.06 | 0.743 | Si 80% |
| 151 | 11.13 to 12.60 | 0.48 | 0.05 | 0.740 | Si 81% |
| 152 | 11.14 to 12.68 | 0.48 | 0.03 | 0.738 | Si 79% |
| 153 | 11.36 to 12.83 | 0.43 | 0.11 | 0.733 | Si 79% |
| 154 | 11.40 to 13.00 | 0.47 | 0.05 | 0.729 | Si 79% |
| 155 | 11.81 to 13.04 | 0.46 | 0.06 | 0.726 | Si 78% |
| 156 | 12.06 to 13.07 | 0.38 | 0.07 | 0.720 | Si 79% |
| 157 | 12.23 to 13.08 | 0.44 | 0.04 | 0.714 | Si 78% |
| 158 | 12.59 to 13.12 | 0.38 | 0.12 | 0.707 | Si 80% |
| 159 | 13.09 to 13.39 | 0.33 | 0.10 | 0.697 | Si 81% |
| 160 | 13.11 to 13.56 | 0.33 | 0.05 | 0.693 | Si 81% |
| 161 | 13.29 to 13.80 | 0.34 | 0.06 | 0.687 | Si 82% |
| 162 | 13.41 to 14.40 | 0.40 | 0.01 | 0.678 | Si 85% |
| 163 | 13.48 to 14.53 | 0.40 | 0.03 | 0.675 | Si 85% |
| 164 | 13.53 to 14.75 | 0.32 | 0.05 | 0.669 | Si 82% |
| 165 | 13.68 to 14.89 | 0.33 | 0.05 | 0.666 | Si 84% |
| 166 | 13.76 to 15.24 | 0.34 | 0.06 | 0.659 | Si 84% |
| 167 | 13.79 to 15.33 | 0.40 | 0.02 | 0.656 | Si 85% |
| 168 | 13.88 to 15.56 | 0.36 | 0.04 | 0.651 | Si 83% |
| 169 | 13.96 to 15.62 | 0.38 | 0.06 | 0.648 | Si 84% |
| 170 | 14.11 to 15.80 | 0.40 | 0.02 | 0.641 | Si 84% |
| 171 | 14.46 to 15.85 | 0.41 | 0.04 | 0.634 | Si 85% |
| 172 | 14.77 to 16.34 | 0.41 | 0.04 | 0.618 | Si 85% |
| 173 | 19.35 to 20.45 | 0.38 | 0.02 | 0.458 | Si 82% |
| 174 | 19.74 to 20.53 | 0.32 | 0.03 | 0.451 | Si 79% |
| 175 | 20.14 to 20.84 | 0.28 | 0.01 | 0.439 | Si 73% |
| 176 | 20.80 to 21.44 | 0.37 | 0.03 | 0.418 | Si 75% |
| 177 | 29.48 to 30.80 | −0.07 | 0.02 | 0.193 | O 77% |
| 178 | 30.09 to 31.33 | −0.09 | 0.02 | 0.183 | O 77% |
| 179 | 30.33 to 31.54 | −0.11 | 0.02 | 0.179 | O 76% |
| 180 | 30.95 to 32.95 | −0.14 | 0.02 | 0.164 | O 80% |

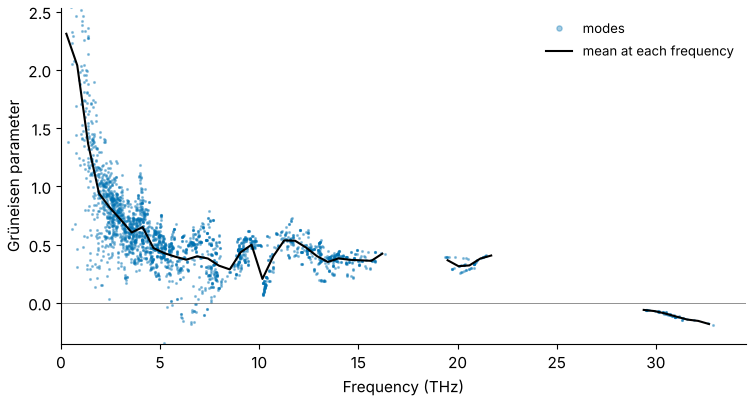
The volume Grüneisen parameters of 2,500 modes of F2 picked at random from the mesh, of which 16 lie outside the plot. A positive one softens as the crystal swells. Modes with a negative one hold 1.7% of the heat capacity at 300 K.

#### Expansion to first order

Warming at a fixed cell builds up a thermal pressure, positive in compression, whose slope with temperature is Σ c·γᵢ/V over the modes, where c is a mode's heat capacity. Letting the cell yield turns that into α = S·Σ c·γ/V. At 300 K, Cv = 2.6276 k per atom and V = 23.283 Å³ per atom, so Cv/V = 1.5581 MPa/K.

| Direction | γ, weighted by heat capacity | Thermal pressure's slope (MPa/K) | α (10⁻⁶/K) |
| --- | --- | --- | --- |
| xx | 0.707 | 1.102 | 6.46 |
| yy | 0.502 | 0.782 | 19.38 |
| zz | 0.643 | 1.002 | 11.81 |
| yz | 0.106 | 0.165 | −3.79 |
| xz | −0.001 | −0.001 | −0.13 |
| xy | −0.001 | −0.001 | 0.00 |

The first three add up to a volume coefficient of 37.7×10⁻⁶/K, and the shears are engineering strains. The tensor's principal values are 6.5, 11.4, 19.8×10⁻⁶/K. Zero-point motion alone swells the static cell by 0.38% in volume. The heat capacity at constant pressure adds T·V·α·C·α, which is 0.0169 k per atom at 300 K.

| T (K) | γ = αBV/Cv | α along a (10⁻⁶/K) | along b | along c | α volume | Volume over the static one (%) | Cp (J/(K mol of atoms)) |
| --- | --- | --- | --- | --- | --- | --- | --- |
| 30 | 1.223 | 0.26 | 9.58 | 2.48 | 12.52 | 0.394 | 3.119 |
| 40 | 1.014 | 0.76 | 11.83 | 4.02 | 16.85 | 0.409 | 5.064 |
| 50 | 0.895 | 1.30 | 13.45 | 5.26 | 20.26 | 0.427 | 6.896 |
| 75 | 0.744 | 2.51 | 15.90 | 7.30 | 25.99 | 0.486 | 10.657 |
| 100 | 0.668 | 3.47 | 17.20 | 8.53 | 29.47 | 0.556 | 13.460 |
| 125 | 0.623 | 4.22 | 17.96 | 9.37 | 31.81 | 0.632 | 15.594 |
| 150 | 0.593 | 4.81 | 18.43 | 9.97 | 33.47 | 0.714 | 17.243 |
| 200 | 0.557 | 5.63 | 18.97 | 10.77 | 35.62 | 0.887 | 19.542 |
| 250 | 0.537 | 6.14 | 19.23 | 11.25 | 36.88 | 1.069 | 21.006 |
| 300 | 0.525 | 6.46 | 19.38 | 11.57 | 37.66 | 1.255 | 21.988 |
| 350 | 0.516 | 6.68 | 19.47 | 11.78 | 38.17 | 1.445 | 22.677 |
| 400 | 0.510 | 6.83 | 19.53 | 11.92 | 38.52 | 1.637 | 23.181 |
| 450 | 0.506 | 6.94 | 19.56 | 12.02 | 38.76 | 1.830 | 23.562 |
| 500 | 0.502 | 7.02 | 19.59 | 12.10 | 38.94 | 2.024 | 23.857 |
| 600 | 0.498 | 7.13 | 19.61 | 12.20 | 39.17 | 2.415 | 24.284 |
| 700 | 0.494 | 7.20 | 19.63 | 12.26 | 39.32 | 2.807 | 24.577 |
| 800 | 0.492 | 7.24 | 19.64 | 12.31 | 39.41 | 3.201 | 24.792 |
| 900 | 0.491 | 7.27 | 19.64 | 12.33 | 39.47 | 3.595 | 24.960 |
| 1000 | 0.490 | 7.29 | 19.65 | 12.36 | 39.52 | 3.990 | 25.097 |

Under 30 K the mesh is too coarse for the few modes that count.

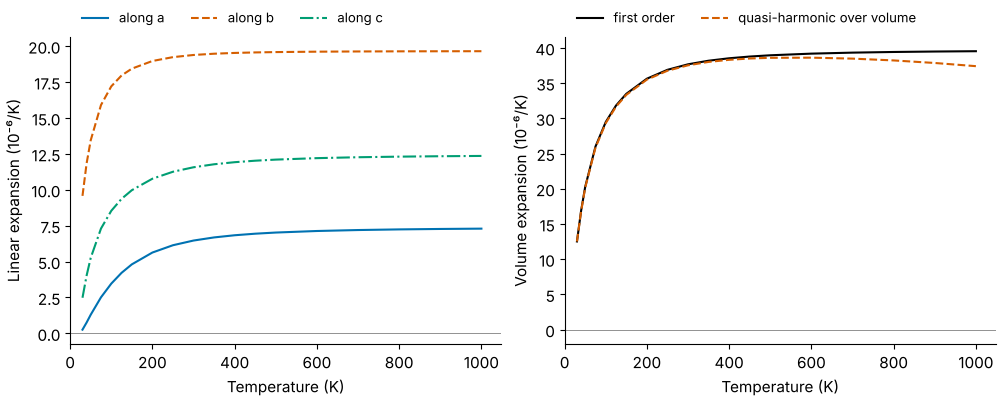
The coefficients of thermal expansion of F2, along the conventional cell's axes to first order (left) and of its volume (right). The quasi-harmonic curve ends where its least free energy leaves the volumes in the fit, or at 1,000 K.

#### The quasi-harmonic approximation over volume

At each of these volumes the cell's shape and the atoms were relaxed in the static potential, and the phonons were calculated again. Energies are in meV per atom, the static one being measured from the static minimum.

| Change (%) | Volume (Å³/atom) | Static energy | Static pressure (GPa) | Lowest mode (THz) | Mean (THz) | Phonons' free energy at 0 K | 300 K | 600 K | 900 K | In the fit |
| --- | --- | --- | --- | --- | --- | --- | --- | --- | --- | --- |
| −3.5 | 22.468 | 2.23 | 0.935 | 0.19 | 7.093 | 44.00 | −4.80 | −126.51 | −286.85 | yes |
| −2.0 | 22.817 | 0.69 | 0.490 | 0.18 | 7.057 | 43.78 | −5.46 | −127.78 | −288.74 | yes |
| −1.0 | 23.050 | 0.16 | 0.231 | 0.18 | 7.035 | 43.64 | −5.89 | −128.60 | −289.96 | yes |
| 0.0 | 23.283 | 0.00 | 0.000 | 0.17 | 7.015 | 43.52 | −6.29 | −129.37 | −291.12 | yes |
| 1.0 | 23.516 | 0.15 | −0.203 | 0.16 | 6.997 | 43.40 | −6.68 | −130.11 | −292.22 | yes |
| 2.0 | 23.748 | 0.58 | −0.382 | 0.15 | 6.980 | 43.30 | −7.04 | −130.81 | −293.26 | yes |
| 3.5 | 24.098 | 1.66 | −0.606 | 0.15 | 6.958 | 43.16 | −7.54 | −131.77 | −294.69 | yes |
| 5.0 | 24.447 | 3.18 | −0.781 | 0.13 | 6.940 | 43.05 | −7.99 | −132.66 | −296.01 | yes |
| 7.0 | 24.913 | 5.71 | −0.950 | 0.12 | 6.921 | 42.93 | −8.50 | −133.64 | −297.49 | yes |
| 9.5 | 25.495 | 9.43 | −1.081 | 0.09 | 6.906 | 42.84 | −9.00 | −134.63 | −298.96 | yes |

The static energy is fitted by a third-order Birch–Murnaghan curve, which gives the calculated pressures within 0.01 GPa, and the phonons' free energy by a parabola, which misses it at 300 K by at most 0.012 meV per atom. Their sum F is least at the equilibrium volume. There B = V·∂²F/∂V², α = (∂s/∂V)/B with s the entropy, and Cp = Cv + T·V·B·α².

| T (K) | Volume (Å³/atom) | B (GPa) | α volume (10⁻⁶/K) | The same to first order | Cp (J/(K mol of atoms)) |
| --- | --- | --- | --- | --- | --- |
| 0 | 23.3691 | 21.4 | 0.0 | 0.0 | 0.000 |
| 50 | 23.3805 | 21.3 | 20.1 | 20.3 | 6.915 |
| 75 | 23.3941 | 21.2 | 25.8 | 26.0 | 10.675 |
| 100 | 23.4107 | 21.1 | 29.3 | 29.5 | 13.476 |
| 125 | 23.4281 | 21.0 | 31.7 | 31.8 | 15.609 |
| 150 | 23.4470 | 20.8 | 33.3 | 33.5 | 17.255 |
| 200 | 23.4879 | 20.6 | 35.5 | 35.6 | 19.549 |
| 250 | 23.5303 | 20.4 | 36.7 | 36.9 | 21.007 |
| 300 | 23.5742 | 20.2 | 37.5 | 37.7 | 21.981 |
| 350 | 23.6188 | 19.9 | 38.0 | 38.2 | 22.663 |
| 400 | 23.6635 | 19.7 | 38.3 | 38.5 | 23.159 |
| 450 | 23.7096 | 19.5 | 38.5 | 38.8 | 23.531 |
| 500 | 23.7550 | 19.3 | 38.6 | 38.9 | 23.817 |
| 600 | 23.8466 | 18.9 | 38.6 | 39.2 | 24.225 |
| 700 | 23.9389 | 18.6 | 38.5 | 39.3 | 24.496 |
| 800 | 24.0312 | 18.3 | 38.2 | 39.4 | 24.688 |
| 900 | 24.1228 | 18.0 | 37.8 | 39.5 | 24.829 |
| 1000 | 24.2136 | 17.7 | 37.4 | 39.5 | 24.936 |

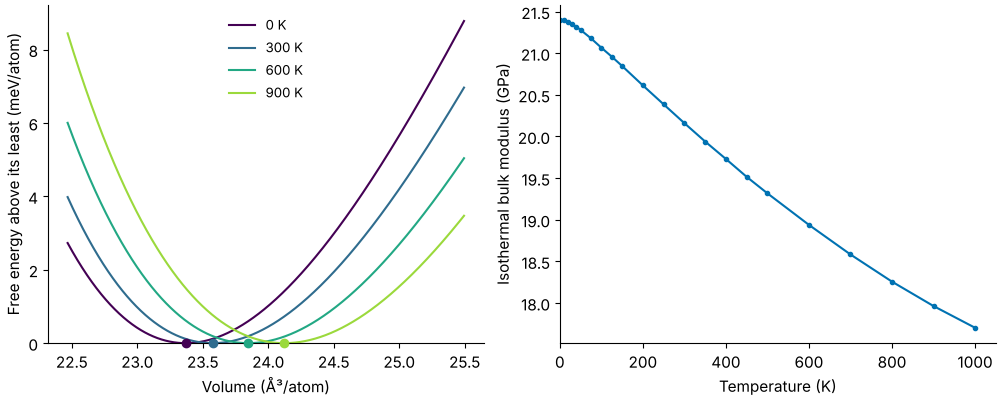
The fitted quasi-harmonic free energy of F2 against volume, each curve measured from its own lowest value, with a dot on each minimum that lies inside the range (left). The bulk modulus is the curvature at the minimum (right).

#### Error bars

The first-order calculation was repeated with a supercell of 840 atoms, a mesh of 16×4×2 and strains of ±1.0%. Its lowest mode is 0.20 THz. At 300 K the two runs give the following.

| Run | α along a (10⁻⁶/K) | along b | along c | α volume | γ = αBV/Cv | Static B (GPa) | Cp (J/(K mol of atoms)) | Entropy (J/(K mol of atoms)) |
| --- | --- | --- | --- | --- | --- | --- | --- | --- |
| Main | 6.46 | 19.38 | 11.57 | 37.66 | 0.52 | 21.72 | 21.99 | 30.79 |
| Repeated | 6.42 | 18.95 | 11.71 | 37.31 | 0.52 | 21.77 | 21.99 | 30.79 |

The fit over volume was repeated without an outer volume.

| Fit | B (GPa) | α volume (10⁻⁶/K) |
| --- | --- | --- |
| All volumes | 20.16 | 37.52 |
| Without the smallest | 20.23 | 37.65 |
| Without the largest | 20.11 | 37.64 |

The potential was tested against r²SCAN+rVV10 in a cell of 60 atoms of F2, at rest and with every atom moved at random by about 0.06 Å along each axis, one way and then the opposite way. The part of the forces that changes sign is harmonic, and the part that keeps its sign is anharmonic.

| Part | DFT's rms force (eV/Å) | The potential's over DFT's, by least squares | Rms miss |
| --- | --- | --- | --- |
| Harmonic | 1.1451 | 1.01 | 3% |
| Anharmonic | 0.3429 | 1.02 | 3% |

Scaling each set of constants to match DFT gives a further row. The expansion goes as the cubic constants over the square of the harmonic ones, γ as their plain ratio, B as the harmonic ones, and the entropy as −1.5R times their logarithm.

| Value | Source | Arithmetic | Change |
| --- | --- | --- | --- |
| Volume expansion, first order (10⁻⁶/K) | supercell, mesh and strain | 37.31 − 37.66 | −0.35 |
| Volume expansion, first order (10⁻⁶/K) | the two theories | 37.52 − 37.66 | −0.14 |
| Volume expansion, first order (10⁻⁶/K) | the overall force ratio to DFT | 37.66 × (1.01²/1.02 − 1) | 0.00 |
| Volume expansion, quasi-harmonic over volume (10⁻⁶/K) | the two theories | 37.66 − 37.52 | 0.14 |
| Volume expansion, quasi-harmonic over volume (10⁻⁶/K) | the fit's range | 37.65 − 37.52 | 0.13 |
| Volume expansion, quasi-harmonic over volume (10⁻⁶/K) | the overall force ratio to DFT | 37.52 × (1.01²/1.02 − 1) | 0.00 |
| Grüneisen parameter, αBV/Cv | supercell, mesh and strain | 0.52 − 0.52 | 0.00 |
| Grüneisen parameter, αBV/Cv | the two theories | −0.14 × 0.0139, which is BV/Cv in 10⁶ K | 0.00 |
| Grüneisen parameter, αBV/Cv | the overall force ratio to DFT | 0.52 × (1.01/1.02 − 1) | −0.01 |
| Cp (J/(K mol of atoms)) | supercell, mesh and strain | 21.99 − 21.99 | 0.00 |
| Cp (J/(K mol of atoms)) | the expansion's bar | 2 × 0.38/37.66 × 0.14, which is Cp − Cv | 0.00 |
| Vibrational entropy (J/(K mol of atoms)) | supercell, mesh and strain | 30.79 − 30.79 | 0.00 |
| Vibrational entropy (J/(K mol of atoms)) | the overall force ratio to DFT | 1.5R × ln 1.01 | 0.12 |
| Static bulk modulus (GPa) | supercell, mesh and strain | 21.77 − 21.72 | 0.05 |
| Static bulk modulus (GPa) | the overall force ratio to DFT | 21.72 × (1/1.01 − 1) | −0.22 |
| Bulk modulus, quasi-harmonic over volume (GPa) | the fit's range | 20.23 − 20.16 | 0.07 |
| Bulk modulus, quasi-harmonic over volume (GPa) | the overall force ratio to DFT | 20.16 × (1/1.01 − 1) | −0.20 |

A value's bar is the root of the sum of the squares of its changes, and at least one in the last place that is printed.

### The polymorph's values

| At 300 K | Value | Error bar | The bar covers |
| --- | --- | --- | --- |
| Volume expansion, first order (10⁻⁶/K) | 37.7 | ±0.4 | supercell, mesh and strain; the two theories; the overall force ratio to DFT |
| Volume expansion, quasi-harmonic over volume (10⁻⁶/K) | 37.5 | ±0.2 | the two theories; the fit's range; the overall force ratio to DFT |
| Grüneisen parameter, αBV/Cv | 0.52 | ±0.01 | supercell, mesh and strain; the two theories; the overall force ratio to DFT |
| Cp (J/(K mol of atoms)) | 21.99 | ±0.01 | supercell, mesh and strain; the expansion's bar |
| Vibrational entropy (J/(K mol of atoms)) | 30.79 | ±0.12 | supercell, mesh and strain; the overall force ratio to DFT |
| Static bulk modulus (GPa) | 21.7 | ±0.2 | supercell, mesh and strain; the overall force ratio to DFT |
| Bulk modulus, quasi-harmonic over volume (GPa) | 20.2 | ±0.2 | the fit's range; the overall force ratio to DFT |
| Cp (J/(g K)) | 0.364 | ±0.001 | supercell, mesh and strain; the expansion's bar |
| Debye temperature of the hot limit, from the mean square frequency (K) | 558 | not calculated | nothing |

The linear expansion of F2 at 300 K, to first order and in 10⁻⁶/K, is:

| Run | Along a | Along b | Along c | Least principal value | Middle | Greatest |
| --- | --- | --- | --- | --- | --- | --- |
| Main | 6.5 | 19.4 | 11.6 | 6.5 | 11.4 | 19.8 |
| Repeated with other settings | 6.4 | 18.9 | 11.7 | 6.4 | 11.5 | 19.4 |

No bar covers anharmonicity beyond the quasi-harmonic level or the functional's error. The test against DFT enters only as overall ratios of the forces in a fixed cell, and strains nothing, so the potential's error can be far over these bars, most of all in the bulk modulus. No separate long-range electric term is added to the phonons, so the splitting of longitudinal from transverse optical modes is missing at Γ and rough near it. Values above room temperature assume that the phase survives.

## Inelastic neutron scattering of polymorph F2

The phonons here are calculated in the learned interatomic potential that was used for the structure search.

A neutron that creates a phonon loses that phonon's energy, so the scattering at each momentum transfer Q maps the spectrum. For one mode of angular frequency ω and eigenvector e, the strength is |Σ b·exp(−Q·U·Q/2)·(Q·e)/√m|²·(n + 1)·ħ/(2ω). Σ runs over the primitive cell's N atoms, b is the natural element's coherent scattering length in pymatgen's table, U the atom's mean square displacement, m its mass and n the mode's occupation. The dynamical matrix is taken at Q with the atoms' positions in its phases, so e already holds the phase factor through which the atoms interfere. S(Q, E) is the sum of the strengths in an energy bin, averaged over the directions of Q, and divided by N and by the bin's width. Modes under 0.1 THz are left out.

Polymorph F2 is an ensemble of orderings, and the values are those of ordering F2-1 (P1, 60 atoms) alone. It stands for 96% of the weight at 300 K, which is its own and that of any other orderings that weren't calculated and are assigned to it. It is periodic, so disorder among the sites isn't included.

### Polymorph F2

The phonons are the learned potential's, from a supercell of 1680 atoms. In each of 40 shells of Q, 0.25 1/Å thick, 100 vectors were drawn at random. The table gives S(Q, E) in thousandths of fm² per meV and atom, averaged over ranges of Q in 1/Å. Empty rows are skipped. Below the optical modes the scattering comes from few of the vectors, and is the least sure. Warming fills the low modes, but its thermal factor also weakens every one-phonon line, so the warm spectrum can lie under the cold one at high energies.

| Energy (meV) | 20 K, Q 0 to 2 | 20 K, Q 2 to 4 | 20 K, Q 4 to 6 | 20 K, Q 6 to 8 | 20 K, Q 8 to 10 | 300 K, Q 2 to 10 |
| --- | --- | --- | --- | --- | --- | --- |
| 0.0 to 2.6 | 0.9 | 17.2 | 41.2 | 66.6 | 145.4 | 370.8 |
| 2.6 to 5.2 | 3.5 | 40.1 | 86.0 | 157.1 | 269.9 | 491.4 |
| 5.2 to 7.9 | 5.8 | 50.1 | 118.5 | 227.5 | 357.3 | 431.9 |
| 7.9 to 10.5 | 6.4 | 50.7 | 127.8 | 232.9 | 364.6 | 344.4 |
| 10.5 to 13.1 | 7.0 | 50.6 | 126.6 | 241.5 | 371.5 | 298.7 |
| 13.1 to 15.7 | 4.2 | 30.4 | 78.7 | 144.4 | 227.2 | 160.6 |
| 15.7 to 18.4 | 4.1 | 28.7 | 76.9 | 140.8 | 216.0 | 139.6 |
| 18.4 to 21.0 | 2.5 | 20.4 | 52.4 | 97.9 | 151.7 | 87.6 |
| 21.0 to 23.6 | 1.9 | 12.3 | 33.4 | 62.5 | 93.4 | 51.3 |
| 23.6 to 26.2 | 0.9 | 6.3 | 16.3 | 30.5 | 48.6 | 23.8 |
| 26.2 to 28.9 | 1.1 | 7.5 | 19.6 | 35.7 | 55.5 | 25.4 |
| 28.9 to 31.5 | 0.9 | 7.3 | 19.4 | 33.6 | 50.4 | 22.7 |
| 31.5 to 34.1 | 0.9 | 6.0 | 16.2 | 27.0 | 39.0 | 17.4 |
| 34.1 to 36.7 | 0.3 | 1.9 | 5.1 | 8.6 | 12.5 | 5.3 |
| 36.7 to 39.4 | 0.8 | 6.2 | 17.2 | 27.6 | 44.7 | 18.3 |
| 39.4 to 42.0 | 0.8 | 3.3 | 10.1 | 16.5 | 25.1 | 10.0 |
| 42.0 to 44.6 | 0.2 | 2.2 | 5.6 | 9.8 | 14.9 | 6.1 |
| 44.6 to 47.2 | 0.3 | 1.7 | 5.6 | 9.3 | 13.2 | 5.6 |
| 47.2 to 49.9 | 0.4 | 2.0 | 6.4 | 10.7 | 16.2 | 6.5 |
| 49.9 to 52.5 | 0.5 | 2.0 | 6.5 | 11.4 | 16.1 | 6.6 |
| 52.5 to 55.1 | 0.4 | 1.8 | 6.4 | 10.6 | 16.0 | 6.2 |
| 55.1 to 57.7 | 0.5 | 2.2 | 6.7 | 12.3 | 17.9 | 6.9 |
| 57.7 to 60.4 | 0.3 | 1.3 | 4.0 | 7.5 | 10.5 | 4.0 |
| 60.4 to 63.0 | 0.2 | 0.9 | 2.6 | 4.7 | 7.2 | 2.6 |
| 63.0 to 65.6 | 0.1 | 0.5 | 1.4 | 2.2 | 3.8 | 1.3 |
| 65.6 to 68.2 | 0.0 | 0.1 | 0.3 | 0.4 | 0.7 | 0.2 |
| 78.7 to 81.4 | 0.0 | 0.2 | 0.5 | 0.9 | 1.2 | 0.4 |
| 81.4 to 84.0 | 0.1 | 0.7 | 1.7 | 3.5 | 4.9 | 1.7 |
| 84.0 to 86.6 | 0.1 | 0.7 | 1.5 | 3.2 | 4.6 | 1.6 |
| 86.6 to 89.2 | 0.1 | 0.3 | 0.6 | 1.4 | 1.9 | 0.6 |
| 120.7 to 123.4 | 0.0 | 0.3 | 0.7 | 1.5 | 1.8 | 0.6 |
| 123.4 to 126.0 | 0.1 | 0.8 | 1.5 | 3.4 | 4.4 | 1.5 |
| 126.0 to 128.6 | 0.1 | 0.8 | 1.5 | 3.4 | 4.5 | 1.6 |
| 128.6 to 131.2 | 0.1 | 0.5 | 0.9 | 2.1 | 2.4 | 0.9 |
| 131.2 to 133.9 | 0.0 | 0.1 | 0.2 | 0.5 | 0.7 | 0.2 |
| 133.9 to 136.5 | 0.0 | 0.1 | 0.2 | 0.6 | 0.8 | 0.3 |

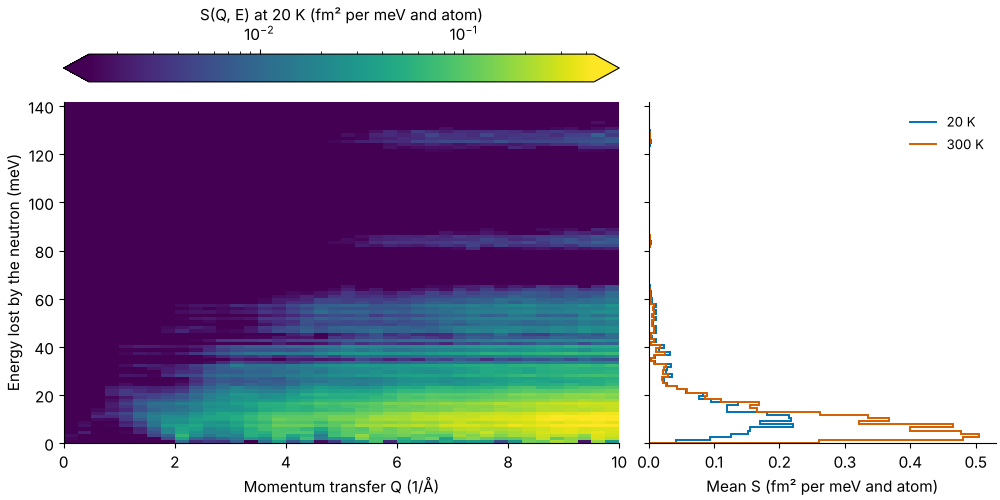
The coherent one-phonon scattering by a powder of F2 at 20 K (left, on a logarithmic scale), and its mean over Q from 2 to 10 1/Å at two temperatures (right). The speckle comes from sampling 100 vectors in each shell of Q.

These are the peaks of the mean spectrum at 20 K. A peak is a bin, 1.31 meV wide, that stands over three combined standard errors above the dip between it and any higher one. The search starts after the first bin that lies wholly above 0.1 THz, and at most the ten highest are listed.

| Energy (meV) | THz | S (fm² per meV and atom) | Standard error of S over ten batches of directions |
| --- | --- | --- | --- |
| 7.2 | 1.75 | 0.2211 | ±0.0016 |
| 9.8 | 2.38 | 0.2172 | ±0.0022 |
| 16.4 | 3.97 | 0.1366 | ±0.0012 |
| 20.3 | 4.92 | 0.0837 | ±0.0009 |
| 28.2 | 6.82 | 0.0359 | ±0.0005 |
| 32.2 | 7.77 | 0.0338 | ±0.0005 |
| 37.4 | 9.04 | 0.0323 | ±0.0004 |
| 40.0 | 9.68 | 0.0234 | ±0.0005 |
| 42.7 | 10.31 | 0.0114 | ±0.0003 |
| 46.6 | 11.27 | 0.0110 | ±0.0002 |

### Limits

The bars cover the sampling alone. Incoherent scattering, absorption, scattering by several phonons and the modes' widths are left out, as is which Q and E an instrument can reach. No separate long-range electric term is added to the phonons, so the splitting of longitudinal from transverse optical modes is missing at Γ and rough near it.

## Powder patterns and thermal motion of polymorph F2

DFT here is VASP in r²SCAN+rVV10.

The phonons here are calculated in the learned interatomic potential that was used for the structure search.

A powder pattern is how a laboratory would recognise the phase. The lines' places follow from the cell by Bragg's law, λ = 2d sin θ, and their strengths from the structure factor F = Σ f·exp(−2π² g·U·g)·exp(2πi g·r), summed over the atoms. Here g is the reciprocal vector of length 1/d, r an atom's place, U its tensor of mean square displacements, and f its scattering strength. For X-rays f starts at the atomic number and falls with sin θ/λ, and for neutrons it's a fixed length, which doesn't grow with the atomic number. Both come from standard tables for neutral, natural atoms. The wavelength is set to λ = 1.5406 Å (copper Kα₁) throughout.

Polymorph F2 is an ensemble of orderings, and the values are those of ordering F2-1 (P1, 60 atoms) alone. It stands for 96% of the weight at 300 K, which is its own and that of any other orderings that weren't calculated and are assigned to it. It is periodic, so disorder among the sites isn't included.

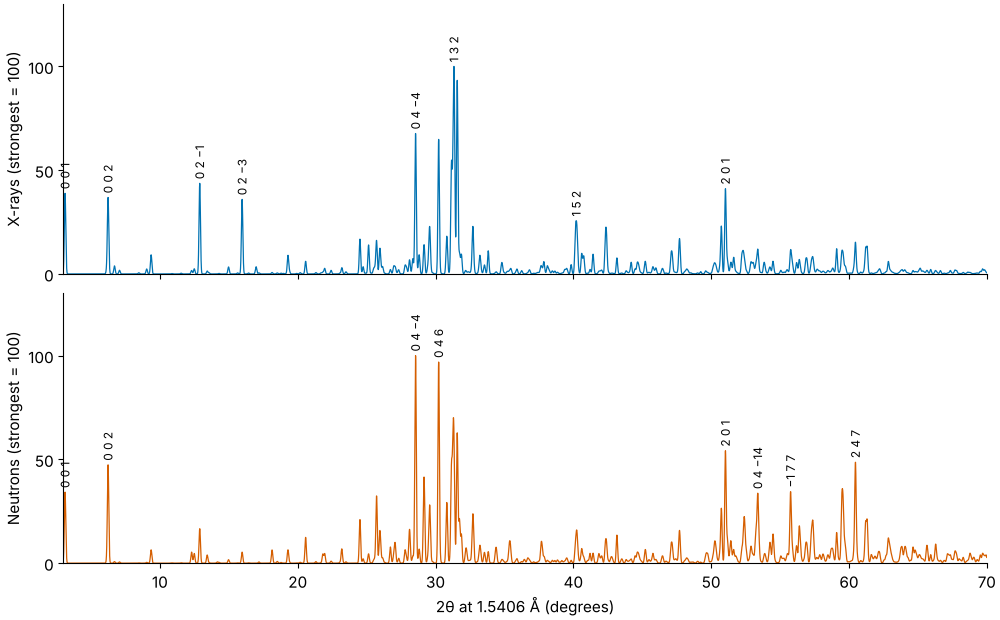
The calculated powder pattern of F2, for X-rays (top) and neutrons (bottom). Lines are given a full width of 0.12°, and some strong peaks are labelled, in the conventional cell of F2, by the reflection that adds the most at their top.

### Polymorph F2

DFT's static cell, in P1, has a = 3.567, b = 14.325 and c = 28.314 Å, with α = 86.2°, β = 86.5° and γ = 90.0°. The thermal strain comes from the learned potential's phonons in twelve strained cells. To first order it is the elastic compliance times Σ E·γ/V, where E is a mode's energy with its zero-point part, γ its Grüneisen tensor and V the volume. At 300 K that gives 0.25%, 0.60% and 0.40% along a, b and c. The cell then has a = 3.576, b = 14.411 and c = 28.428 Å, with α = 86.2°, β = 86.5° and γ = 90.0°, which is 1.3% larger in volume. The fractional coordinates are left as DFT's.

#### Thermal motion

An atom of mass m has U = Σ E·e·e*/(m·ω²), averaged over the mesh's wave vectors and summed over the branches, where E is a mode's energy with its zero-point part and e the atom's part of its eigenvector. These come from the learned potential's harmonic phonons, on a mesh of 20×6×2. A finite mesh misses a little of the longest waves' motion. At 300 K the distinct sites have the following, in Å², with B = 8π²U for the mean.

| Element and Wyckoff letter | x | y | z | Least U | Middle | Greatest | Mean U | B |
| --- | --- | --- | --- | --- | --- | --- | --- | --- |
| O a | 0.8147 | 0.0208 | 0.3811 | 0.0084 | 0.0158 | 0.0205 | 0.0149 | 1.18 |
| O a | 0.8598 | 0.0729 | 0.2907 | 0.0104 | 0.0159 | 0.0205 | 0.0156 | 1.23 |
| O a | 0.3606 | 0.5695 | 0.2940 | 0.0110 | 0.0127 | 0.0194 | 0.0144 | 1.13 |
| O a | 0.0577 | 0.7653 | 0.8908 | 0.0085 | 0.0167 | 0.0204 | 0.0152 | 1.20 |
| Si a | 0.7332 | 0.2039 | 0.5226 | 0.0090 | 0.0092 | 0.0148 | 0.0110 | 0.87 |
| Si a | 0.8005 | 0.1197 | 0.4062 | 0.0082 | 0.0091 | 0.0134 | 0.0102 | 0.81 |
| Si a | 0.8416 | 0.9820 | 0.3277 | 0.0078 | 0.0084 | 0.0120 | 0.0094 | 0.74 |
| Si a | 0.8879 | 0.1140 | 0.2346 | 0.0079 | 0.0096 | 0.0120 | 0.0099 | 0.78 |
| Si a | 0.5391 | 0.3580 | 0.9297 | 0.0081 | 0.0095 | 0.0148 | 0.0108 | 0.85 |
| Si a | 0.5879 | 0.2205 | 0.8227 | 0.0090 | 0.0099 | 0.0138 | 0.0109 | 0.86 |
| Si a | 0.2295 | 0.7084 | 0.5287 | 0.0091 | 0.0093 | 0.0157 | 0.0114 | 0.90 |
| Si a | 0.3001 | 0.6107 | 0.4142 | 0.0083 | 0.0110 | 0.0136 | 0.0110 | 0.86 |
| Si a | 0.3498 | 0.4621 | 0.3165 | 0.0078 | 0.0090 | 0.0120 | 0.0096 | 0.76 |
| Si a | 0.3872 | 0.6233 | 0.2400 | 0.0082 | 0.0103 | 0.0118 | 0.0101 | 0.80 |
| Si a | 0.0408 | 0.8538 | 0.9237 | 0.0080 | 0.0083 | 0.0140 | 0.0101 | 0.80 |
| Si a | 0.0831 | 0.7376 | 0.8348 | 0.0084 | 0.0086 | 0.0128 | 0.0099 | 0.78 |
| Ti a | 0.9525 | 0.0469 | 0.1043 | 0.0089 | 0.0095 | 0.0156 | 0.0113 | 0.90 |
| Ti a | 0.9956 | 0.4559 | 0.0207 | 0.0084 | 0.0087 | 0.0174 | 0.0115 | 0.91 |
| Ti a | 0.6428 | 0.4022 | 0.7046 | 0.0103 | 0.0105 | 0.0147 | 0.0118 | 0.93 |
| Ti a | 0.1857 | 0.2982 | 0.6155 | 0.0087 | 0.0097 | 0.0166 | 0.0117 | 0.92 |
| Ti a | 0.4536 | 0.5655 | 0.1061 | 0.0090 | 0.0091 | 0.0147 | 0.0109 | 0.86 |
| Ti a | 0.4954 | 0.9423 | 0.0168 | 0.0081 | 0.0082 | 0.0165 | 0.0110 | 0.87 |
| Ti a | 0.1405 | 0.9044 | 0.7063 | 0.0089 | 0.0094 | 0.0143 | 0.0108 | 0.86 |
| Ti a | 0.6822 | 0.7992 | 0.6206 | 0.0083 | 0.0090 | 0.0165 | 0.0113 | 0.89 |
| Se a | 0.2395 | 0.3059 | 0.5079 | 0.0096 | 0.0129 | 0.0151 | 0.0125 | 0.99 |
| Se a | 0.7575 | 0.0698 | 0.4850 | 0.0104 | 0.0127 | 0.0140 | 0.0124 | 0.98 |
| Se a | 0.3121 | 0.2115 | 0.3823 | 0.0086 | 0.0123 | 0.0236 | 0.0149 | 1.17 |
| Se a | 0.8608 | 0.3746 | 0.2940 | 0.0075 | 0.0093 | 0.0196 | 0.0121 | 0.96 |
| Se a | 0.3924 | 0.2153 | 0.2248 | 0.0080 | 0.0112 | 0.0184 | 0.0125 | 0.99 |
| Se a | 0.9108 | 0.9890 | 0.1908 | 0.0099 | 0.0136 | 0.0179 | 0.0138 | 1.09 |
| Se a | 0.4514 | 0.1611 | 0.1063 | 0.0113 | 0.0131 | 0.0172 | 0.0139 | 1.09 |
| Se a | 0.9558 | 0.4222 | 0.1027 | 0.0098 | 0.0107 | 0.0149 | 0.0118 | 0.93 |
| Se a | 0.9985 | 0.0626 | 0.0094 | 0.0094 | 0.0109 | 0.0136 | 0.0113 | 0.89 |
| Se a | 0.5015 | 0.3231 | 0.0088 | 0.0101 | 0.0103 | 0.0134 | 0.0112 | 0.89 |
| Se a | 0.0479 | 0.4578 | 0.9110 | 0.0084 | 0.0133 | 0.0189 | 0.0135 | 1.07 |
| Se a | 0.5470 | 0.2137 | 0.9041 | 0.0099 | 0.0140 | 0.0172 | 0.0137 | 1.08 |
| Se a | 0.6005 | 0.3692 | 0.7933 | 0.0116 | 0.0138 | 0.0202 | 0.0152 | 1.20 |
| Se a | 0.0977 | 0.1278 | 0.8031 | 0.0095 | 0.0096 | 0.0197 | 0.0129 | 1.02 |
| Se a | 0.6411 | 0.0199 | 0.7063 | 0.0099 | 0.0117 | 0.0158 | 0.0125 | 0.98 |
| Se a | 0.1462 | 0.2639 | 0.6977 | 0.0098 | 0.0112 | 0.0141 | 0.0117 | 0.92 |
| Se a | 0.6887 | 0.4190 | 0.6087 | 0.0100 | 0.0119 | 0.0138 | 0.0119 | 0.94 |
| Se a | 0.6929 | 0.1639 | 0.6010 | 0.0100 | 0.0107 | 0.0135 | 0.0114 | 0.90 |
| Se a | 0.7365 | 0.8098 | 0.5129 | 0.0096 | 0.0134 | 0.0173 | 0.0134 | 1.06 |
| Se a | 0.2577 | 0.5722 | 0.4947 | 0.0099 | 0.0148 | 0.0148 | 0.0131 | 1.04 |
| Se a | 0.8127 | 0.7012 | 0.3878 | 0.0089 | 0.0123 | 0.0251 | 0.0154 | 1.22 |
| Se a | 0.3086 | 0.4596 | 0.3972 | 0.0091 | 0.0134 | 0.0167 | 0.0130 | 1.03 |
| Se a | 0.3465 | 0.8854 | 0.3183 | 0.0074 | 0.0106 | 0.0262 | 0.0148 | 1.17 |
| Se a | 0.8893 | 0.7251 | 0.2349 | 0.0084 | 0.0112 | 0.0210 | 0.0136 | 1.07 |
| Se a | 0.4127 | 0.5057 | 0.1912 | 0.0091 | 0.0142 | 0.0172 | 0.0135 | 1.07 |
| Se a | 0.9519 | 0.6792 | 0.1091 | 0.0101 | 0.0126 | 0.0188 | 0.0138 | 1.09 |
| Se a | 0.4557 | 0.9049 | 0.0989 | 0.0096 | 0.0105 | 0.0135 | 0.0112 | 0.89 |
| Se a | 0.4997 | 0.5761 | 0.0112 | 0.0094 | 0.0116 | 0.0136 | 0.0115 | 0.91 |
| Se a | 0.0032 | 0.8087 | 0.0011 | 0.0095 | 0.0096 | 0.0131 | 0.0107 | 0.85 |
| Se a | 0.5474 | 0.9550 | 0.9094 | 0.0080 | 0.0129 | 0.0154 | 0.0121 | 0.96 |
| Se a | 0.0922 | 0.8768 | 0.7942 | 0.0106 | 0.0138 | 0.0200 | 0.0148 | 1.17 |
| Se a | 0.5890 | 0.6401 | 0.8233 | 0.0086 | 0.0105 | 0.0230 | 0.0140 | 1.11 |
| Se a | 0.1408 | 0.5170 | 0.7081 | 0.0108 | 0.0127 | 0.0196 | 0.0143 | 1.13 |
| Se a | 0.6425 | 0.7646 | 0.7028 | 0.0102 | 0.0107 | 0.0132 | 0.0114 | 0.90 |
| Se a | 0.1865 | 0.9195 | 0.6115 | 0.0099 | 0.0108 | 0.0133 | 0.0113 | 0.89 |
| Se a | 0.1888 | 0.6667 | 0.6070 | 0.0105 | 0.0107 | 0.0135 | 0.0116 | 0.91 |

| T (K) | Mean U of O | Mean U of Si | Mean U of Ti | Mean U of Se |
| --- | --- | --- | --- | --- |
| 0 | 0.0040 | 0.0023 | 0.0021 | 0.0020 |
| 100 | 0.0065 | 0.0043 | 0.0044 | 0.0047 |
| 200 | 0.0106 | 0.0072 | 0.0077 | 0.0087 |
| 300 | 0.0150 | 0.0103 | 0.0113 | 0.0129 |
| 400 | 0.0196 | 0.0135 | 0.0149 | 0.0170 |
| 600 | 0.0289 | 0.0200 | 0.0222 | 0.0255 |
| 900 | 0.0430 | 0.0299 | 0.0332 | 0.0381 |

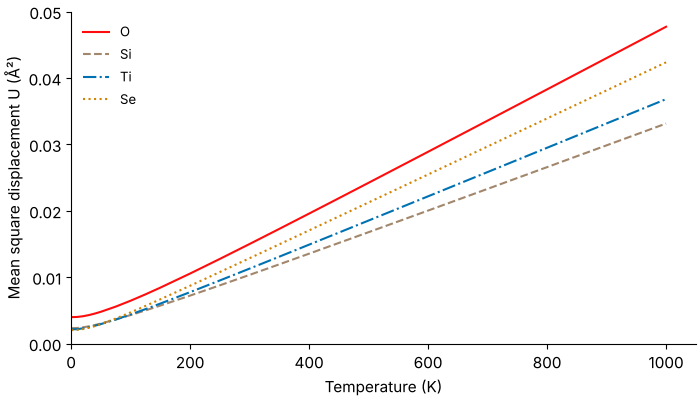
The harmonic mean square displacement along one direction in F2, averaged over directions and over each element's atoms. What remains at 0 K is zero-point motion.

#### The strongest X-ray line, worked through

For 0 0 10, d = 2.8314 Å, so 2θ = 31.57° and sin θ/λ = 0.1766 per Å. Each element's sum is over its atoms in the calculated cell of 60, and holds their phases and thermal factors.

| Element | f (electrons) | Sum, real part | Imaginary part |
| --- | --- | --- | --- |
| O | 6.02 | 2.898 | −2.330 |
| Si | 10.15 | −0.200 | 9.885 |
| Ti | 16.77 | 5.242 | 4.810 |
| Se | 27.96 | 26.804 | 6.556 |

Adding f times each sum gives |F| = 922.0 electrons. The line's strength is |F|² times the number of equivalent reflections, 2, times the Lorentz and polarisation factor (1 + cos²2θ)/(sin²θ·cos θ) = 24.2. Neutrons have the same form without the factor 1 + cos²2θ.

#### Lines

From 2θ = 3.1° to 70°, 377 distinct reflections reach 1% of the strongest for X-rays or for neutrons. These are the 150 strongest. Reflections that overlap are listed apart.

| h k l | d (Å) | 2θ (°) | Equivalents | X-ray F (electrons) | X-ray strength (strongest = 100) | Neutron F (fm) | Neutron strength (strongest = 100) |
| --- | --- | --- | --- | --- | --- | --- | --- |
| 0 0 1 | 28.3137 | 3.12 | 2 | 56.4 | 41.7 | 16.7 | 35.8 |
| 0 0 2 | 14.1568 | 6.24 | 2 | 109.8 | 39.3 | 39.2 | 49.5 |
| 0 1 1 | 13.1742 | 6.70 | 2 | 38.4 | 4.2 | 5.3 | 0.8 |
| 0 0 3 | 9.4379 | 9.36 | 2 | 82.9 | 9.9 | 21.6 | 6.7 |
| 0 2 0 | 7.1899 | 12.30 | 2 | 46.3 | 1.8 | 25.8 | 5.5 |
| 0 2 1 | 7.0802 | 12.49 | 2 | 44.5 | 1.6 | 21.4 | 3.7 |
| 0 2 −1 | 6.8623 | 12.89 | 2 | 249.0 | 46.9 | 47.7 | 17.3 |
| 0 2 2 | 6.5871 | 13.43 | 2 | 46.3 | 1.5 | 24.2 | 4.1 |
| 0 2 3 | 5.9089 | 14.98 | 2 | 80.6 | 3.6 | 17.5 | 1.7 |
| 0 2 −3 | 5.5469 | 15.97 | 2 | 280.8 | 38.6 | 33.3 | 5.5 |
| 0 2 4 | 5.2179 | 16.98 | 2 | 93.1 | 3.7 | 2.2 | 0.0 |
| 0 2 −4 | 4.8867 | 18.14 | 2 | 44.8 | 0.8 | 41.4 | 6.7 |
| 0 2 5 | 4.5974 | 19.29 | 2 | 168.9 | 9.5 | 44.0 | 6.7 |
| 0 2 −5 | 4.3134 | 20.57 | 2 | 150.3 | 6.6 | 65.4 | 13.0 |
| 0 2 6 | 4.0693 | 21.82 | 2 | 62.0 | 1.0 | 40.7 | 4.5 |
| 0 0 7 | 4.0448 | 21.96 | 2 | 106.6 | 2.9 | 41.9 | 4.7 |
| 0 2 −6 | 3.8317 | 23.19 | 2 | 82.5 | 1.5 | 47.9 | 5.5 |
| 0 2 7 | 3.6283 | 24.51 | 2 | 298.9 | 18.0 | 100.7 | 21.9 |
| 0 4 2 | 3.5401 | 25.14 | 2 | 170.3 | 5.5 | 30.2 | 1.9 |
| 0 0 8 | 3.5392 | 25.14 | 2 | 198.2 | 7.5 | 23.5 | 1.1 |
| 1 1 0 | 3.4619 | 25.71 | 2 | 213.6 | 8.3 | 93.2 | 17.1 |
| 1 −1 1 | 3.4597 | 25.73 | 2 | 211.0 | 8.1 | 92.4 | 16.8 |
| 0 4 −2 | 3.4312 | 25.95 | 2 | 112.7 | 2.3 | 56.7 | 6.2 |
| 0 2 −7 | 3.4305 | 25.95 | 2 | 211.1 | 8.0 | 51.1 | 5.1 |
| −1 1 2 | 3.3342 | 26.72 | 2 | 82.7 | 1.1 | 48.6 | 4.3 |
| 1 1 3 | 3.3320 | 26.73 | 2 | 82.9 | 1.2 | 46.3 | 3.9 |
| 0 4 4 | 3.2935 | 27.05 | 2 | 85.7 | 1.2 | 60.3 | 6.5 |
| 0 4 −3 | 3.2886 | 27.09 | 2 | 120.2 | 2.4 | 47.0 | 4.0 |
| 1 1 −3 | 3.1740 | 28.09 | 2 | 152.4 | 3.5 | 75.4 | 9.5 |
| 1 −1 4 | 3.1688 | 28.14 | 2 | 151.5 | 3.5 | 73.1 | 8.9 |
| 0 0 9 | 3.1460 | 28.35 | 2 | 227.6 | 7.7 | 45.4 | 3.4 |
| 0 4 5 | 3.1292 | 28.50 | 2 | 150.5 | 3.3 | 66.0 | 7.1 |
| 0 4 −4 | 3.1237 | 28.55 | 2 | 695.0 | 70.5 | 248.7 | 100.0 |
| 0 2 −8 | 3.0960 | 28.81 | 2 | 259.7 | 9.7 | 66.0 | 6.9 |
| −1 1 4 | 3.0614 | 29.15 | 2 | 229.6 | 7.4 | 119.9 | 22.4 |
| 1 1 5 | 3.0576 | 29.18 | 2 | 241.1 | 8.1 | 122.6 | 23.3 |
| 1 1 −4 | 3.0216 | 29.54 | 2 | 310.4 | 13.1 | 100.3 | 15.2 |
| 1 −1 5 | 3.0161 | 29.59 | 2 | 334.6 | 15.1 | 110.5 | 18.5 |
| 0 4 6 | 2.9545 | 30.23 | 2 | 729.0 | 68.7 | 249.7 | 90.5 |
| 0 2 9 | 2.9541 | 30.23 | 2 | 59.1 | 0.5 | 82.5 | 9.9 |
| −1 1 5 | 2.9011 | 30.80 | 2 | 304.8 | 11.5 | 114.2 | 18.3 |
| 1 1 6 | 2.8970 | 30.84 | 2 | 283.6 | 10.0 | 104.6 | 15.3 |
| 1 3 1 | 2.8694 | 31.14 | 2 | 500.2 | 30.3 | 133.9 | 24.6 |
| 1 −3 0 | 2.8674 | 31.17 | 2 | 457.9 | 25.4 | 126.2 | 21.8 |
| 1 1 −5 | 2.8596 | 31.25 | 2 | 302.2 | 11.0 | 136.7 | 25.5 |
| 1 3 0 | 2.8585 | 31.27 | 2 | 376.3 | 17.0 | 84.1 | 9.6 |
| 1 −3 1 | 2.8557 | 31.30 | 2 | 380.6 | 17.4 | 83.2 | 9.4 |
| 1 −1 6 | 2.8541 | 31.32 | 2 | 288.7 | 10.0 | 132.1 | 23.7 |
| 1 3 2 | 2.8511 | 31.35 | 2 | 573.6 | 39.3 | 97.6 | 12.9 |
| −1 3 1 | 2.8500 | 31.36 | 2 | 593.1 | 42.0 | 103.0 | 14.4 |
| 0 0 10 | 2.8314 | 31.57 | 2 | 922.0 | 100.0 | 220.8 | 65.2 |
| 1 3 −1 | 2.8193 | 31.71 | 2 | 201.9 | 4.7 | 93.2 | 11.5 |
| 1 −3 2 | 2.8158 | 31.75 | 2 | 208.4 | 5.0 | 93.2 | 11.5 |
| 1 3 3 | 2.8051 | 31.88 | 2 | 197.0 | 4.5 | 71.5 | 6.7 |
| −1 3 2 | 2.8049 | 31.88 | 2 | 207.8 | 5.0 | 73.1 | 7.0 |
| 0 4 7 | 2.7789 | 32.19 | 2 | 109.2 | 1.3 | 57.9 | 4.3 |
| 0 4 −6 | 2.7734 | 32.25 | 2 | 63.0 | 0.4 | 61.5 | 4.9 |
| −1 1 6 | 2.7377 | 32.68 | 2 | 242.5 | 6.4 | 99.7 | 12.5 |
| −1 3 3 | 2.7360 | 32.70 | 2 | 237.0 | 6.1 | 25.1 | 0.8 |
| 1 3 4 | 2.7355 | 32.71 | 2 | 250.3 | 6.8 | 28.3 | 1.0 |
| 1 1 7 | 2.7334 | 32.74 | 2 | 244.4 | 6.5 | 103.9 | 13.5 |
| 1 1 −6 | 2.6964 | 33.20 | 2 | 198.1 | 4.1 | 64.4 | 5.1 |
| 1 −1 7 | 2.6910 | 33.27 | 2 | 187.8 | 3.7 | 59.9 | 4.4 |
| −1 3 4 | 2.6485 | 33.82 | 2 | 249.5 | 6.3 | 49.5 | 2.9 |
| 1 3 5 | 2.6473 | 33.83 | 2 | 239.4 | 5.8 | 50.3 | 3.0 |
| 0 4 8 | 2.6090 | 34.35 | 2 | 63.6 | 0.4 | 60.7 | 4.2 |
| 0 4 −7 | 2.6037 | 34.42 | 2 | 87.5 | 0.7 | 71.3 | 5.8 |
| 1 1 −7 | 2.5376 | 35.34 | 2 | 94.6 | 0.8 | 76.4 | 6.3 |
| 1 −1 8 | 2.5326 | 35.42 | 2 | 102.5 | 1.0 | 81.3 | 7.1 |
| 1 1 −8 | 2.3868 | 37.66 | 2 | 164.3 | 2.2 | 87.1 | 7.3 |
| 1 −1 9 | 2.3821 | 37.73 | 2 | 163.6 | 2.1 | 83.1 | 6.7 |
| 0 2 −11 | 2.3745 | 37.86 | 2 | 256.8 | 5.2 | 44.3 | 1.9 |
| 0 6 5 | 2.2609 | 39.84 | 2 | 261.2 | 4.8 | 40.5 | 1.4 |
| 1 5 1 | 2.2448 | 40.14 | 2 | 396.9 | 11.0 | 64.5 | 3.6 |
| 1 −5 0 | 2.2431 | 40.17 | 2 | 387.5 | 10.4 | 62.7 | 3.4 |
| 1 5 2 | 2.2396 | 40.23 | 2 | 363.1 | 9.1 | 83.0 | 5.9 |
| −1 5 1 | 2.2383 | 40.26 | 2 | 394.7 | 10.8 | 89.3 | 6.8 |
| 1 5 3 | 2.2207 | 40.59 | 2 | 276.0 | 5.2 | 63.6 | 3.4 |
| −1 5 2 | 2.2198 | 40.61 | 2 | 269.9 | 4.9 | 63.6 | 3.4 |
| 1 5 −1 | 2.2136 | 40.73 | 2 | 255.1 | 4.4 | 36.4 | 1.1 |
| 1 −5 2 | 2.2112 | 40.78 | 2 | 268.9 | 4.9 | 38.3 | 1.2 |
| 0 0 13 | 2.1780 | 41.42 | 2 | 292.0 | 5.5 | 60.5 | 3.0 |
| 1 3 −8 | 2.1338 | 42.32 | 2 | 517.7 | 16.6 | 102.3 | 8.2 |
| 1 −3 9 | 2.1298 | 42.41 | 2 | 525.2 | 17.0 | 103.6 | 8.4 |
| −1 5 5 | 2.0945 | 43.16 | 2 | 258.7 | 4.0 | 94.8 | 6.8 |
| 1 5 6 | 2.0942 | 43.16 | 2 | 263.2 | 4.1 | 96.1 | 7.0 |
| 0 2 −13 | 2.0476 | 44.20 | 2 | 325.6 | 5.9 | 45.9 | 1.5 |
| 1 3 −9 | 2.0286 | 44.63 | 2 | 295.3 | 4.8 | 76.1 | 4.1 |
| 1 −3 10 | 2.0248 | 44.72 | 2 | 257.5 | 3.6 | 67.9 | 3.3 |
| −1 3 10 | 2.0048 | 45.19 | 2 | 238.9 | 3.0 | 71.9 | 3.6 |
| 1 3 11 | 2.0025 | 45.25 | 2 | 265.4 | 3.7 | 78.4 | 4.3 |
| 1 3 −10 | 1.9285 | 47.09 | 2 | 393.1 | 7.5 | 101.5 | 6.7 |
| 1 −3 11 | 1.9250 | 47.18 | 2 | 403.3 | 7.9 | 102.1 | 6.8 |
| −1 3 11 | 1.9060 | 47.67 | 2 | 465.7 | 10.2 | 112.0 | 8.0 |
| 1 3 12 | 1.9038 | 47.73 | 2 | 455.6 | 9.8 | 109.1 | 7.6 |
| 1 3 −11 | 1.8342 | 49.67 | 2 | 112.6 | 0.5 | 78.5 | 3.7 |
| 1 −3 12 | 1.8309 | 49.76 | 2 | 123.2 | 0.7 | 80.3 | 3.8 |
| 0 4 14 | 1.8141 | 50.25 | 2 | 169.1 | 1.2 | 89.0 | 4.6 |
| −1 3 12 | 1.8131 | 50.28 | 2 | 224.7 | 2.1 | 78.9 | 3.6 |
| 0 8 2 | 1.7979 | 50.74 | 2 | 749.0 | 23.0 | 201.5 | 23.3 |
| 2 0 1 | 1.7882 | 51.03 | 2 | 1018.5 | 42.0 | 308.8 | 54.3 |
| 1 7 1 | 1.7842 | 51.15 | 2 | 263.0 | 2.8 | 89.0 | 4.5 |
| 1 −7 0 | 1.7830 | 51.19 | 2 | 264.0 | 2.8 | 91.1 | 4.7 |
| 1 7 3 | 1.7756 | 51.42 | 2 | 252.0 | 2.5 | 83.7 | 3.9 |
| −1 7 2 | 1.7748 | 51.45 | 2 | 247.5 | 2.4 | 82.3 | 3.8 |
| −1 5 10 | 1.7691 | 51.62 | 2 | 305.0 | 3.7 | 60.1 | 2.0 |
| 1 5 11 | 1.7679 | 51.66 | 2 | 313.6 | 3.9 | 63.7 | 2.3 |
| 1 5 −9 | 1.7503 | 52.22 | 2 | 462.3 | 8.2 | 101.4 | 5.6 |
| 1 −5 10 | 1.7475 | 52.31 | 2 | 452.9 | 7.8 | 99.4 | 5.4 |
| 1 7 −2 | 1.7454 | 52.38 | 2 | 298.1 | 3.4 | 140.8 | 10.8 |
| 1 −7 3 | 1.7437 | 52.43 | 2 | 301.9 | 3.5 | 143.7 | 11.2 |
| 1 7 −3 | 1.7202 | 53.21 | 2 | 236.8 | 2.1 | 114.3 | 6.9 |
| 1 −7 4 | 1.7183 | 53.27 | 2 | 212.8 | 1.7 | 102.7 | 5.6 |
| 0 4 15 | 1.7182 | 53.27 | 2 | 217.7 | 1.7 | 97.9 | 5.1 |
| 0 4 −14 | 1.7153 | 53.37 | 2 | 480.6 | 8.4 | 205.5 | 22.3 |
| −1 1 14 | 1.7147 | 53.39 | 2 | 188.4 | 1.3 | 108.9 | 6.3 |
| 1 1 15 | 1.7122 | 53.47 | 2 | 190.9 | 1.3 | 109.0 | 6.3 |
| 1 7 −4 | 1.6900 | 54.23 | 2 | 212.9 | 1.6 | 101.5 | 5.3 |
| 1 −7 5 | 1.6880 | 54.30 | 2 | 213.2 | 1.6 | 103.1 | 5.5 |
| −1 7 6 | 1.6826 | 54.49 | 2 | 233.8 | 1.9 | 94.8 | 4.6 |
| 1 7 7 | 1.6826 | 54.49 | 2 | 260.8 | 2.4 | 106.7 | 5.8 |
| −1 7 7 | 1.6476 | 55.75 | 2 | 367.5 | 4.5 | 172.2 | 14.6 |
| 1 7 8 | 1.6474 | 55.76 | 2 | 357.1 | 4.2 | 167.2 | 13.8 |
| 0 2 17 | 1.6464 | 55.79 | 2 | 277.6 | 2.5 | 120.2 | 7.1 |
| −1 3 14 | 1.6450 | 55.84 | 2 | 320.3 | 3.4 | 87.1 | 3.7 |
| −1 5 12 | 1.6361 | 56.18 | 2 | 303.3 | 3.0 | 88.1 | 3.8 |
| 1 5 13 | 1.6348 | 56.22 | 2 | 314.1 | 3.2 | 89.7 | 3.9 |
| 0 4 16 | 1.6306 | 56.38 | 2 | 441.8 | 6.3 | 176.9 | 15.2 |
| 0 6 −12 | 1.6289 | 56.45 | 2 | 215.7 | 1.5 | 98.7 | 4.7 |
| 1 5 −11 | 1.6180 | 56.86 | 2 | 413.5 | 5.4 | 112.1 | 6.0 |
| 1 −5 12 | 1.6155 | 56.95 | 2 | 424.3 | 5.7 | 113.9 | 6.2 |
| 1 1 −15 | 1.6073 | 57.27 | 2 | 374.9 | 4.4 | 155.2 | 11.4 |
| 1 −1 16 | 1.6048 | 57.37 | 2 | 367.6 | 4.2 | 152.3 | 10.9 |
| −2 2 6 | 1.6047 | 57.37 | 2 | 210.7 | 1.4 | 93.0 | 4.1 |
| 2 2 8 | 1.6032 | 57.43 | 2 | 218.7 | 1.5 | 96.5 | 4.4 |
| 0 8 −8 | 1.5619 | 59.10 | 2 | 645.5 | 12.1 | 174.6 | 13.7 |
| 2 4 −3 | 1.5529 | 59.47 | 2 | 514.7 | 7.6 | 230.4 | 23.7 |
| 2 −4 5 | 1.5508 | 59.56 | 2 | 513.5 | 7.5 | 230.8 | 23.7 |
| −2 4 5 | 1.5301 | 60.45 | 2 | 535.0 | 7.9 | 228.8 | 22.8 |
| 2 4 7 | 1.5295 | 60.48 | 2 | 544.9 | 8.2 | 234.2 | 23.9 |
| 2 0 −9 | 1.5132 | 61.20 | 2 | 676.5 | 12.3 | 204.0 | 17.8 |
| 2 0 11 | 1.5106 | 61.32 | 2 | 679.2 | 12.3 | 205.4 | 18.0 |
| 0 8 12 | 1.4772 | 62.86 | 2 | 472.0 | 5.6 | 140.0 | 8.1 |
| 1 1 −17 | 1.4587 | 63.75 | 2 | 235.1 | 1.4 | 116.3 | 5.4 |
| 1 −1 18 | 1.4566 | 63.86 | 2 | 243.9 | 1.5 | 121.5 | 5.9 |
| 1 5 16 | 1.4521 | 64.07 | 2 | 201.4 | 1.0 | 94.4 | 3.6 |
| 1 9 −3 | 1.4215 | 65.63 | 2 | 179.1 | 0.7 | 109.3 | 4.6 |
| 1 −9 4 | 1.4203 | 65.69 | 2 | 171.9 | 0.7 | 107.1 | 4.4 |
| 1 9 7 | 1.4090 | 66.28 | 2 | 140.9 | 0.4 | 100.4 | 3.8 |
| −1 9 6 | 1.4088 | 66.29 | 2 | 139.1 | 0.4 | 100.8 | 3.9 |

### Limits

Texture, absorption, anomalous scattering and diffuse scattering are left out. Each ordering is periodic, so lines that come only from its order would be weaker, broader or absent in a disordered sample. No separate long-range electric term is added to the phonons, so the splitting of longitudinal from transverse optical modes is missing at Γ and rough near it.

## Local structure and the atoms' vibrations of polymorph F2

The phonons here are calculated in the learned interatomic potential that was used for the structure search.

Total scattering and X-ray absorption fine structure see distances between atoms, blurred by vibration. Neighbours tend to move together, so the blur is less than their separate motions would give. For two atoms joined by the unit vector d, the mean square relative displacement is σ² = d·U₁·d + d·U₂·d − 2⟨(d·u₁)(d·u₂)⟩, where U is an atom's own mean square displacement and the last term is summed over all the phonons with their phases.

Polymorph F2 is an ensemble of orderings, and the values are those of ordering F2-1 (P1, 60 atoms) alone. It stands for 96% of the weight at 300 K, which is its own and that of any other orderings that weren't calculated and are assigned to it. It is periodic, so disorder among the sites isn't included.

### Polymorph F2

The phonons are the learned potential's, from a supercell of 1680 atoms and a mesh of 20×6×2 wave vectors. Distances are those of its static structure, with no thermal expansion.

#### Near contacts

Each row is a set of contacts that symmetry makes equal, in the first shell of its two elements. Two elements are listed if their shortest distance is within 1.25 times the larger of their nearest-neighbour distances. A shell ends at the widest gap in their distances that begins within 1.35 times the shortest. σ² is in Å². The last column is the share of the two atoms' separate motion at 300 K that their moving together removes.

| Pair | Length (Å) | In the primitive cell | σ² at 20 K | σ² at 100 K | σ² at 200 K | σ² at 300 K | σ² at 450 K | σ² at 600 K | Correlation |
| --- | --- | --- | --- | --- | --- | --- | --- | --- | --- |
| Si–O | 1.611 | 1 | 0.0017 | 0.0018 | 0.0018 | 0.0018 | 0.0020 | 0.0023 | 92% |
| Si–O | 1.613 | 1 | 0.0018 | 0.0018 | 0.0018 | 0.0019 | 0.0020 | 0.0023 | 91% |
| Si–O | 1.619 | 1 | 0.0018 | 0.0018 | 0.0018 | 0.0019 | 0.0021 | 0.0024 | 92% |
| Si–O | 1.620 | 1 | 0.0018 | 0.0018 | 0.0018 | 0.0019 | 0.0021 | 0.0024 | 91% |
| Si–O | 1.638 | 1 | 0.0019 | 0.0019 | 0.0019 | 0.0020 | 0.0022 | 0.0025 | 88% |
| Si–O | 1.647 | 1 | 0.0019 | 0.0019 | 0.0020 | 0.0021 | 0.0023 | 0.0027 | 90% |
| Si–O | 1.653 | 1 | 0.0020 | 0.0020 | 0.0020 | 0.0021 | 0.0024 | 0.0028 | 88% |
| Si–O | 1.657 | 1 | 0.0020 | 0.0020 | 0.0020 | 0.0021 | 0.0024 | 0.0028 | 90% |
| Si–Se | 2.224 | 1 | 0.0019 | 0.0019 | 0.0021 | 0.0025 | 0.0033 | 0.0042 | 89% |
| Si–Se | 2.226 | 1 | 0.0019 | 0.0019 | 0.0021 | 0.0026 | 0.0033 | 0.0042 | 89% |
| Si–Se | 2.234 | 1 | 0.0019 | 0.0019 | 0.0022 | 0.0026 | 0.0034 | 0.0043 | 87% |
| Si–Se | 2.237 | 1 | 0.0020 | 0.0020 | 0.0023 | 0.0028 | 0.0037 | 0.0047 | 90% |
| Si–Se | 2.238 | 1 | 0.0020 | 0.0020 | 0.0023 | 0.0028 | 0.0037 | 0.0046 | 89% |
| Si–Se | 2.239 | 1 | 0.0019 | 0.0019 | 0.0022 | 0.0026 | 0.0034 | 0.0043 | 89% |
| Si–Se | 2.242 | 1 | 0.0020 | 0.0020 | 0.0023 | 0.0028 | 0.0037 | 0.0047 | 87% |
| Si–Se | 2.245 | 1 | 0.0019 | 0.0020 | 0.0022 | 0.0027 | 0.0035 | 0.0045 | 89% |
| Si–Se | 2.247 | 1 | 0.0020 | 0.0020 | 0.0022 | 0.0027 | 0.0036 | 0.0045 | 87% |
| Si–Se | 2.247 | 1 | 0.0020 | 0.0020 | 0.0023 | 0.0028 | 0.0038 | 0.0048 | 87% |
| Si–Se | 2.251 | 1 | 0.0020 | 0.0020 | 0.0023 | 0.0028 | 0.0037 | 0.0046 | 88% |
| Si–Se | 2.253 | 1 | 0.0020 | 0.0020 | 0.0023 | 0.0028 | 0.0036 | 0.0046 | 88% |
| Si–Se | 2.268 | 2 | 0.0019 | 0.0020 | 0.0022 | 0.0027 | 0.0036 | 0.0046 | 85% |
| Si–Se | 2.269 | 1 | 0.0020 | 0.0020 | 0.0023 | 0.0028 | 0.0038 | 0.0048 | 85% |
| Si–Se | 2.275 | 2 | 0.0020 | 0.0020 | 0.0023 | 0.0028 | 0.0038 | 0.0048 | 86% |
| Si–Se | 2.278 | 2 | 0.0020 | 0.0021 | 0.0023 | 0.0029 | 0.0038 | 0.0048 | 83% |
| Si–Se | 2.284 | 1 | 0.0020 | 0.0021 | 0.0024 | 0.0030 | 0.0040 | 0.0051 | 87% |
| Si–Se | 2.284 | 2 | 0.0020 | 0.0021 | 0.0024 | 0.0029 | 0.0039 | 0.0050 | 86% |
| Si–Se | 2.286 | 2 | 0.0020 | 0.0021 | 0.0024 | 0.0030 | 0.0040 | 0.0051 | 85% |
| Si–Se | 2.287 | 2 | 0.0020 | 0.0021 | 0.0024 | 0.0030 | 0.0040 | 0.0051 | 84% |
| Si–Se | 2.289 | 2 | 0.0021 | 0.0021 | 0.0025 | 0.0030 | 0.0041 | 0.0052 | 84% |
| Si–Se | 2.291 | 1 | 0.0021 | 0.0022 | 0.0025 | 0.0031 | 0.0041 | 0.0052 | 86% |
| Si–Se | 2.293 | 1 | 0.0021 | 0.0022 | 0.0025 | 0.0031 | 0.0042 | 0.0053 | 87% |
| Si–Se | 2.297 | 2 | 0.0021 | 0.0022 | 0.0026 | 0.0032 | 0.0042 | 0.0054 | 84% |
| Si–Se | 2.305 | 2 | 0.0021 | 0.0022 | 0.0025 | 0.0031 | 0.0042 | 0.0053 | 85% |
| Si–Se | 2.312 | 2 | 0.0021 | 0.0022 | 0.0026 | 0.0032 | 0.0043 | 0.0055 | 85% |
| Si–Se | 2.313 | 2 | 0.0022 | 0.0022 | 0.0026 | 0.0032 | 0.0043 | 0.0056 | 86% |
| Si–Se | 2.314 | 2 | 0.0022 | 0.0022 | 0.0026 | 0.0033 | 0.0044 | 0.0056 | 86% |
| Ti–Se | 2.343 | 1 | 0.0018 | 0.0019 | 0.0023 | 0.0029 | 0.0040 | 0.0052 | 87% |
| Ti–Se | 2.351 | 1 | 0.0018 | 0.0019 | 0.0023 | 0.0030 | 0.0042 | 0.0054 | 85% |
| Ti–Se | 2.351 | 1 | 0.0018 | 0.0019 | 0.0023 | 0.0030 | 0.0041 | 0.0053 | 86% |
| Ti–Se | 2.353 | 1 | 0.0018 | 0.0019 | 0.0023 | 0.0030 | 0.0041 | 0.0053 | 86% |
| Ti–Se | 2.419 | 2 | 0.0022 | 0.0023 | 0.0031 | 0.0041 | 0.0058 | 0.0076 | 82% |
| Ti–Se | 2.422 | 2 | 0.0022 | 0.0024 | 0.0032 | 0.0043 | 0.0060 | 0.0079 | 82% |
| Ti–Se | 2.432 | 2 | 0.0023 | 0.0025 | 0.0035 | 0.0047 | 0.0067 | 0.0088 | 80% |
| Ti–Se | 2.433 | 2 | 0.0022 | 0.0025 | 0.0033 | 0.0045 | 0.0064 | 0.0083 | 80% |
| Ti–Se | 2.480 | 2 | 0.0023 | 0.0025 | 0.0033 | 0.0045 | 0.0064 | 0.0083 | 81% |
| Ti–Se | 2.481 | 2 | 0.0023 | 0.0025 | 0.0033 | 0.0045 | 0.0064 | 0.0083 | 81% |
| Ti–Se | 2.482 | 2 | 0.0023 | 0.0025 | 0.0034 | 0.0045 | 0.0064 | 0.0084 | 81% |
| Ti–Se | 2.483 | 2 | 0.0023 | 0.0026 | 0.0035 | 0.0047 | 0.0068 | 0.0088 | 81% |
| Ti–Se | 2.492 | 1 | 0.0023 | 0.0025 | 0.0035 | 0.0047 | 0.0067 | 0.0087 | 78% |
| Ti–Se | 2.505 | 1 | 0.0023 | 0.0024 | 0.0033 | 0.0044 | 0.0063 | 0.0082 | 80% |
| Ti–Se | 2.528 | 1 | 0.0024 | 0.0026 | 0.0036 | 0.0049 | 0.0070 | 0.0092 | 79% |
| Ti–Se | 2.530 | 1 | 0.0025 | 0.0028 | 0.0039 | 0.0053 | 0.0076 | 0.0100 | 77% |
| Ti–Se | 2.632 | 2 | 0.0026 | 0.0031 | 0.0045 | 0.0062 | 0.0089 | 0.0117 | 73% |
| Ti–Se | 2.644 | 2 | 0.0026 | 0.0031 | 0.0046 | 0.0063 | 0.0091 | 0.0120 | 72% |
| Ti–Se | 2.655 | 1 | 0.0029 | 0.0035 | 0.0053 | 0.0074 | 0.0107 | 0.0140 | 66% |
| Ti–Se | 2.661 | 1 | 0.0029 | 0.0034 | 0.0052 | 0.0073 | 0.0105 | 0.0139 | 66% |
| Ti–Se | 2.665 | 2 | 0.0027 | 0.0032 | 0.0048 | 0.0067 | 0.0096 | 0.0126 | 71% |
| Ti–Se | 2.666 | 2 | 0.0028 | 0.0034 | 0.0051 | 0.0071 | 0.0102 | 0.0135 | 71% |
| Ti–Se | 2.666 | 1 | 0.0029 | 0.0036 | 0.0054 | 0.0076 | 0.0111 | 0.0146 | 64% |
| Ti–Se | 2.669 | 2 | 0.0031 | 0.0038 | 0.0060 | 0.0084 | 0.0123 | 0.0162 | 67% |
| Ti–Se | 2.676 | 2 | 0.0030 | 0.0038 | 0.0059 | 0.0083 | 0.0120 | 0.0158 | 65% |
| Ti–Se | 2.689 | 1 | 0.0031 | 0.0039 | 0.0061 | 0.0087 | 0.0126 | 0.0166 | 62% |
| Ti–Se | 2.704 | 2 | 0.0031 | 0.0040 | 0.0062 | 0.0088 | 0.0128 | 0.0170 | 63% |
| Ti–Se | 2.715 | 2 | 0.0032 | 0.0041 | 0.0064 | 0.0091 | 0.0133 | 0.0175 | 63% |
| Ti–Se | 2.966 | 1 | 0.0039 | 0.0061 | 0.0104 | 0.0151 | 0.0223 | 0.0295 | 39% |
| Ti–Se | 2.978 | 1 | 0.0039 | 0.0062 | 0.0106 | 0.0154 | 0.0228 | 0.0302 | 35% |
| Ti–Se | 2.988 | 1 | 0.0041 | 0.0068 | 0.0119 | 0.0173 | 0.0255 | 0.0338 | 37% |
| Ti–Se | 3.031 | 1 | 0.0045 | 0.0080 | 0.0142 | 0.0208 | 0.0309 | 0.0410 | 27% |

Where a shell is narrow, a measurement sees its thermal σ² and the static variance of its lengths added together. By kind, and split at any gap of over 0.2 Å, these are:

| Pair | Contacts in the primitive cell | Mean length (Å) | Static variance (Å²) | Thermal σ² at 20 K (Å²) | At 300 K | Range of lengths (Å) | Range of σ² at 300 K |
| --- | --- | --- | --- | --- | --- | --- | --- |
| Si–O | 8 | 1.632 | 0.0003 | 0.0019 | 0.0020 | 1.611 to 1.657 | 0.0018 to 0.0021 |
| Si–Se | 40 | 2.276 | 0.0007 | 0.0020 | 0.0029 | 2.224 to 2.314 | 0.0025 to 0.0033 |
| Ti–Se from 2.34 Å | 44 | 2.548 | 0.0143 | 0.0025 | 0.0058 | 2.343 to 2.715 | 0.0029 to 0.0091 |
| Ti–Se from 2.97 Å | 4 | 2.991 | 0.0006 | 0.0041 | 0.0172 | 2.966 to 3.031 | 0.0151 to 0.0208 |

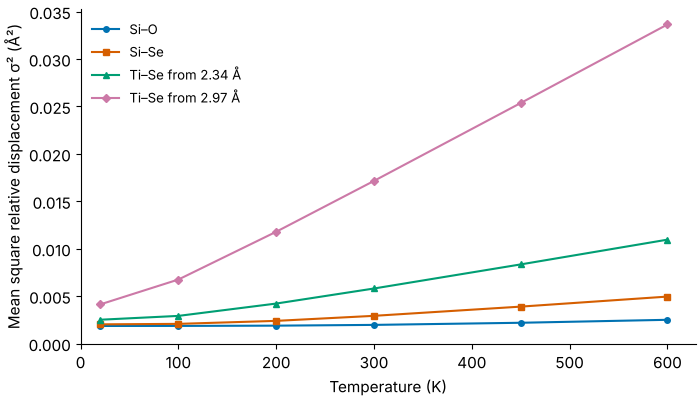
The mean σ² of each kind of near contact in F2. A stiff bond has a small value that rises slowly.

#### Pair distribution

Every pair within 13.5 Å adds a Gaussian of variance σ² at its distance. With ρᵢⱼ(r) the pairs of two elements per Å and per atom, each counted from both of its atoms, ρ the atoms per Å³ and w an element's weight, G(r) = Σ wᵢ·wⱼ·ρᵢⱼ(r)/(⟨w⟩²·r) − 4πr·ρ. Here ρ = 1/23.283. For X-rays w is taken as the atomic number, and for neutrons it is the natural element's scattering length in pymatgen's table. That length is negative for Ti, whose pairs with the other elements give negative peaks. At 300 K, in 1/Å²:

| r (Å) | X-rays | neutrons |
| --- | --- | --- |
| 1.20 | −0.65 | −0.65 |
| 1.30 | −0.70 | −0.70 |
| 1.40 | −0.76 | −0.76 |
| 1.50 | −0.81 | −0.79 |
| 1.60 | −0.69 | 0.02 |
| 1.70 | −0.84 | −0.55 |
| 1.80 | −0.97 | −0.97 |
| 1.90 | −1.03 | −1.03 |
| 2.00 | −1.08 | −1.08 |
| 2.10 | −1.10 | −1.08 |
| 2.20 | 0.07 | 0.80 |
| 2.30 | 1.54 | 2.15 |
| 2.40 | 0.37 | −1.96 |
| 2.50 | 0.18 | −2.61 |
| 2.60 | −0.19 | −2.35 |
| 2.70 | −0.35 | −2.36 |
| 2.80 | −1.07 | −1.88 |
| 2.90 | −1.39 | −1.67 |
| 3.00 | −1.37 | −1.43 |
| 3.10 | −1.27 | −0.87 |
| 3.20 | −1.02 | −0.06 |
| 3.30 | −0.41 | 0.54 |
| 3.40 | 1.14 | 1.81 |
| 3.50 | 3.23 | 4.36 |
| 3.60 | 3.84 | 5.46 |
| 3.70 | 3.26 | 4.93 |
| 3.80 | 2.20 | 3.66 |
| 3.90 | 1.09 | 2.24 |
| 4.00 | 0.07 | 0.82 |
| 4.10 | −0.29 | −0.03 |
| 4.20 | −0.34 | −0.58 |
| 4.30 | −0.69 | −1.25 |
| 4.40 | −1.12 | −1.75 |
| 4.50 | −1.26 | −1.85 |
| 4.60 | −1.10 | −1.61 |
| 4.70 | −0.96 | −1.38 |
| 4.80 | −0.90 | −1.23 |
| 4.90 | −0.76 | −0.93 |
| 5.00 | −0.43 | −0.43 |
| 5.10 | −0.05 | −0.04 |
| 5.20 | −0.24 | −0.45 |
| 5.30 | −0.53 | −0.89 |
| 5.40 | −0.51 | −0.93 |
| 5.50 | −0.39 | −1.02 |
| 5.60 | −0.61 | −1.44 |
| 5.70 | −0.95 | −1.55 |
| 5.80 | −1.03 | −1.22 |
| 5.90 | −0.68 | −0.71 |
| 6.00 | 0.18 | 0.14 |
| 6.10 | 1.37 | 1.48 |
| 6.20 | 2.20 | 2.61 |
| 6.30 | 1.98 | 2.48 |
| 6.40 | 1.00 | 1.48 |
| 6.50 | 0.18 | 0.71 |
| 6.60 | −0.07 | 0.45 |
| 6.70 | 0.11 | 0.50 |
| 6.80 | 0.44 | 0.63 |
| 6.90 | 0.75 | 0.89 |
| 7.00 | 1.04 | 1.39 |
| 7.10 | 0.96 | 1.49 |
| 7.20 | 0.59 | 1.08 |
| 7.30 | 0.34 | 0.66 |
| 7.40 | 0.02 | 0.04 |
| 7.50 | −0.54 | −0.85 |
| 7.60 | −1.04 | −1.52 |
| 7.70 | −1.18 | −1.65 |
| 7.80 | −0.98 | −1.34 |
| 7.90 | −0.70 | −0.91 |
| 8.00 | −0.72 | −0.88 |

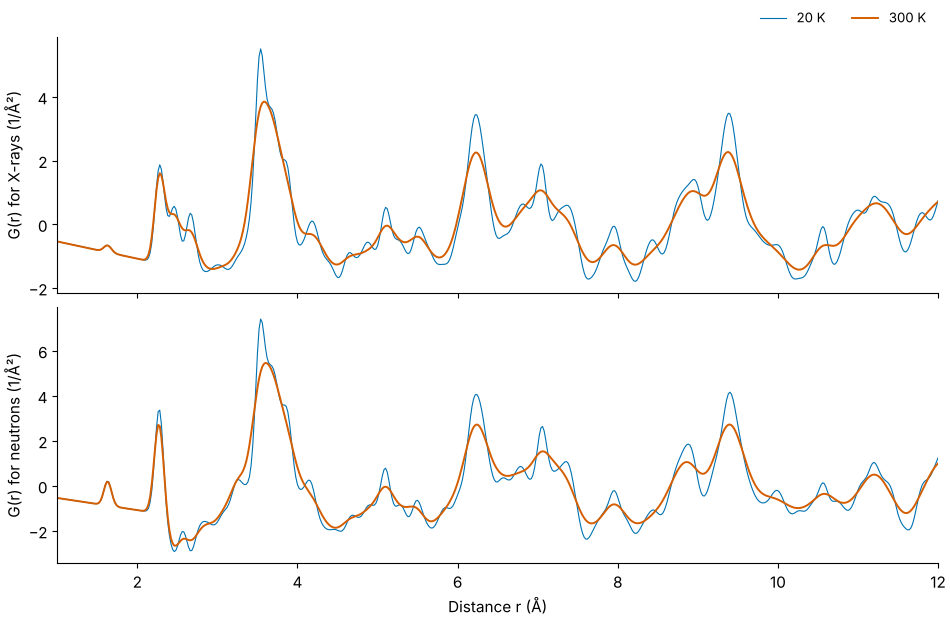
The reduced pair distribution function of F2 at 20 and 300 K, weighted for X-rays and for neutrons. The peaks' widths come from harmonic vibration alone, with no instrument's blur.

#### Kinetic energies and isotopes

An atom's kinetic energy K is half of its share of every mode's energy, and its mean force constant is its mass times its mean square angular frequency. K exceeds the classical 3kT/2 by an amount that, when hot, goes as the force constant over the mass, so among one element's sites the stiffest draws the heavy isotopes most. Modes too soft to count elsewhere are given their classical energy here. For a nominal isotope one unit heavier than the element's mean mass m, whether or not it has one, ln β = (K/kT − 3/2)/(m + 1), to first order in the mass. For the first site below at 300 K that is (60.165/25.852 − 1.5)/(16.00 + 1) = 48.67×10⁻³. Between two phases at equilibrium the difference of their 1000 ln β is the vibrational part of the fractionation, per thousand. In the heaviest elements the nucleus's size matters more.

| Element | Atoms | Nearest neighbour (Å) | K at 20 K (meV) | K at 300 K | K at 600 K | Force constant (N/m) | 1000 ln β at 300 K | At 600 K |
| --- | --- | --- | --- | --- | --- | --- | --- | --- |
| O | 1 | 1.620 | 46.331 | 60.165 | 90.213 | 346 | 48.67 | 14.40 |
| O | 1 | 1.611 | 45.320 | 59.849 | 90.125 | 346 | 47.95 | 14.30 |
| O | 1 | 1.619 | 45.117 | 59.175 | 89.531 | 326 | 46.41 | 13.62 |
| O | 1 | 1.613 | 44.510 | 59.051 | 89.540 | 328 | 46.13 | 13.64 |
| Si | 1 | 2.247 | 34.666 | 49.615 | 83.257 | 259 | 14.41 | 3.79 |
| Si | 1 | 1.620 | 40.116 | 53.751 | 85.799 | 382 | 19.91 | 5.48 |
| Si | 1 | 1.611 | 45.000 | 57.469 | 88.069 | 492 | 24.86 | 6.99 |
| Si | 1 | 1.647 | 38.581 | 52.544 | 85.034 | 344 | 18.31 | 4.97 |
| Si | 1 | 2.224 | 34.765 | 49.711 | 83.312 | 261 | 14.54 | 3.83 |
| Si | 1 | 2.237 | 34.032 | 49.207 | 83.029 | 248 | 13.87 | 3.64 |
| Si | 1 | 2.226 | 35.067 | 49.871 | 83.399 | 265 | 14.75 | 3.89 |
| Si | 1 | 2.239 | 35.221 | 49.943 | 83.442 | 267 | 14.85 | 3.91 |
| Si | 1 | 1.619 | 39.967 | 53.674 | 85.764 | 381 | 19.81 | 5.46 |
| Si | 1 | 1.657 | 38.385 | 52.424 | 84.954 | 340 | 18.15 | 4.92 |
| Si | 1 | 1.613 | 39.635 | 53.546 | 85.703 | 378 | 19.64 | 5.42 |
| Si | 1 | 1.653 | 38.506 | 52.487 | 84.989 | 342 | 18.23 | 4.94 |
| Ti | 1 | 2.422 | 20.848 | 42.938 | 79.682 | 163 | 3.29 | 0.84 |
| Ti | 1 | 2.343 | 22.326 | 43.611 | 80.036 | 190 | 3.83 | 0.98 |
| Ti | 1 | 2.432 | 20.276 | 42.742 | 79.581 | 155 | 3.14 | 0.80 |
| Ti | 1 | 2.351 | 21.770 | 43.392 | 79.922 | 181 | 3.65 | 0.94 |
| Ti | 1 | 2.419 | 21.205 | 43.074 | 79.753 | 168 | 3.40 | 0.87 |
| Ti | 1 | 2.353 | 22.371 | 43.603 | 80.032 | 190 | 3.82 | 0.98 |
| Ti | 1 | 2.433 | 21.021 | 43.005 | 79.717 | 165 | 3.35 | 0.86 |
| Ti | 1 | 2.351 | 22.394 | 43.628 | 80.045 | 191 | 3.84 | 0.99 |
| Se | 1 | 2.314 | 14.070 | 41.047 | 78.719 | 147 | 1.10 | 0.28 |
| Se | 1 | 2.251 | 14.589 | 41.256 | 78.832 | 161 | 1.20 | 0.31 |
| Se | 1 | 2.275 | 14.148 | 41.249 | 78.829 | 161 | 1.20 | 0.31 |
| Se | 1 | 2.278 | 14.531 | 41.279 | 78.843 | 163 | 1.21 | 0.31 |
| Se | 1 | 2.289 | 14.322 | 41.152 | 78.775 | 154 | 1.15 | 0.29 |
| Se | 1 | 2.242 | 13.012 | 40.758 | 78.569 | 128 | 0.96 | 0.25 |
| Se | 1 | 2.422 | 12.538 | 40.494 | 78.427 | 110 | 0.83 | 0.21 |
| Se | 1 | 2.343 | 13.692 | 40.756 | 78.562 | 127 | 0.96 | 0.24 |
| Se | 1 | 2.480 | 14.128 | 40.769 | 78.565 | 127 | 0.96 | 0.24 |
| Se | 1 | 2.253 | 14.879 | 41.147 | 78.768 | 153 | 1.15 | 0.29 |
| Se | 1 | 2.312 | 13.700 | 41.001 | 78.696 | 144 | 1.08 | 0.28 |
| Se | 1 | 2.224 | 14.425 | 41.297 | 78.855 | 164 | 1.22 | 0.31 |
| Se | 1 | 2.237 | 12.516 | 40.642 | 78.510 | 120 | 0.90 | 0.23 |
| Se | 1 | 2.297 | 13.944 | 41.042 | 78.718 | 147 | 1.10 | 0.28 |
| Se | 1 | 2.433 | 12.619 | 40.482 | 78.420 | 109 | 0.82 | 0.21 |
| Se | 1 | 2.351 | 13.991 | 40.819 | 78.594 | 131 | 0.99 | 0.25 |
| Se | 1 | 2.483 | 13.807 | 40.688 | 78.523 | 122 | 0.92 | 0.23 |
| Se | 1 | 2.247 | 14.585 | 41.063 | 78.725 | 148 | 1.11 | 0.28 |
| Se | 1 | 2.313 | 13.907 | 41.024 | 78.707 | 145 | 1.09 | 0.28 |
| Se | 1 | 2.226 | 14.544 | 41.291 | 78.851 | 164 | 1.22 | 0.31 |
| Se | 1 | 2.284 | 13.773 | 41.101 | 78.751 | 151 | 1.12 | 0.29 |
| Se | 1 | 2.239 | 14.915 | 41.420 | 78.919 | 172 | 1.28 | 0.33 |
| Se | 1 | 2.268 | 14.538 | 41.361 | 78.887 | 168 | 1.25 | 0.32 |
| Se | 1 | 2.286 | 14.091 | 41.127 | 78.763 | 153 | 1.14 | 0.29 |
| Se | 1 | 2.247 | 13.330 | 40.844 | 78.613 | 133 | 1.00 | 0.26 |
| Se | 1 | 2.419 | 12.574 | 40.520 | 78.441 | 111 | 0.84 | 0.21 |
| Se | 1 | 2.353 | 13.775 | 40.746 | 78.556 | 126 | 0.95 | 0.24 |
| Se | 1 | 2.482 | 14.126 | 40.773 | 78.567 | 127 | 0.96 | 0.24 |
| Se | 1 | 2.234 | 14.927 | 41.164 | 78.779 | 154 | 1.15 | 0.30 |
| Se | 1 | 2.305 | 14.390 | 41.173 | 78.785 | 155 | 1.16 | 0.30 |
| Se | 1 | 2.238 | 12.912 | 40.799 | 78.592 | 131 | 0.98 | 0.25 |
| Se | 1 | 2.287 | 13.897 | 41.089 | 78.744 | 150 | 1.12 | 0.29 |
| Se | 1 | 2.432 | 12.280 | 40.421 | 78.390 | 105 | 0.79 | 0.20 |
| Se | 1 | 2.351 | 13.973 | 40.811 | 78.590 | 130 | 0.98 | 0.25 |
| Se | 1 | 2.481 | 14.139 | 40.772 | 78.567 | 127 | 0.96 | 0.24 |
| Se | 1 | 2.245 | 14.840 | 41.141 | 78.766 | 153 | 1.14 | 0.29 |

### Limits

The motion is harmonic, so the peaks are symmetric. These values have no error bar of their own. No separate long-range electric term is added to the phonons, so the splitting of longitudinal from transverse optical modes is missing at Γ and rough near it.

## Optical properties of Ti2Si3Se9O in polymorph F2

Values are for ordering F2-1 (P1) alone. It stands for 96% of this polymorph's weight at 300 K, which includes any orderings that have no DFT of their own.

#### Set-up

The cell has 60 atoms, and these vectors in Å, which fix the axes x, y and z and all fractional coordinates: a₁ = (3.5673, -0.0011, 0.0008); a₂ = (0.0151, 14.3255, -0.0051); a₃ = (1.7278, 1.8798, 28.1985). The ground state is that of r²SCAN+rVV10 in VASP, at 600 eV on a 7×2×1 mesh, with 384 valence electrons.

```
       N       E                     dE             d eps       ncg     rms          rms(c)
DAV:   1    -0.821014126393E+03   -0.82101E+03   -0.15682E+01  7104   0.295E+01    0.116E+01
DAV:   2    -0.820363506770E+03    0.65062E+00   -0.38714E+01  6712   0.338E+01    0.173E+01
DAV:   3    -0.816607966108E+03    0.37555E+01   -0.53553E+01  6472   0.315E+01    0.556E+00
DAV:   4    -0.816564135258E+03    0.43831E-01   -0.23978E+00  6928   0.933E+00    0.432E+00
DAV:   5    -0.816507775647E+03    0.56360E-01   -0.61318E-01  7168   0.474E+00    0.351E+00
DAV:   6    -0.816425127165E+03    0.82648E-01   -0.69408E-01  6648   0.505E+00    0.285E+00
DAV:   7    -0.816324640762E+03    0.10049E+00   -0.33195E-01  7304   0.356E+00    0.837E-01
DAV:   8    -0.816342396275E+03   -0.17756E-01   -0.24378E-01  6960   0.214E+00    0.630E-01
DAV:   9    -0.816332046104E+03    0.10350E-01   -0.18200E-02  7472   0.115E+00    0.476E-01
DAV:  10    -0.816324408041E+03    0.76381E-02   -0.16407E-02  7328   0.839E-01    0.226E-01
DAV:  11    -0.816322098616E+03    0.23094E-02   -0.11060E-02  7304   0.479E-01    0.185E-01
DAV:  12    -0.816321276271E+03    0.82235E-03   -0.47368E-03  7520   0.293E-01    0.131E-01
DAV:  13    -0.816320102158E+03    0.11741E-02   -0.58484E-04  7032   0.202E-01    0.775E-02
DAV:  14    -0.816319562628E+03    0.53953E-03   -0.10275E-03  6776   0.152E-01    0.469E-02
DAV:  15    -0.816319468823E+03    0.93805E-04   -0.96944E-04  6520   0.110E-01    0.343E-02
DAV:  16    -0.816319449896E+03    0.18927E-04   -0.26116E-04  6432   0.856E-02    0.276E-02
DAV:  17    -0.816319417942E+03    0.31953E-04   -0.29987E-05  3688   0.531E-02    0.148E-02
DAV:  18    -0.816319412083E+03    0.58596E-05   -0.79348E-05  4056   0.487E-02
   1 F= -.81631941E+03 E0= -.81631853E+03  d E =-.177078E-02
```

Its density was then held while many empty bands were found on other meshes. ε₂ is the sum of the squared dipoles of all the vertical transitions at each energy, broadened by Gaussians of 0.1 eV, since tetrahedra need too much memory in so large a cell. This treats electrons and holes as independent, so it has no excitons, no local fields and no transitions that need a phonon. These are the optical run's main settings.

```
ENCUT = 600
NBANDS = 587
ISMEAR = 0
SIGMA = 0.1
METAGGA = R2SCAN
LUSE_VDW = True
BPARAM = 11.95
CPARAM = 0.0093
ICHARG = 11
LOPTICS = True
OMEGAMAX = 120
NEDOS = 12001
CSHIFT = 1e-06
```

#### Convergence

Both meshes are moved off Γ by half a step, along each axis that has more than one point. A point that lies right on a light band's edge gives that edge too much weight, and here the edge is at Γ.

On the 7×1×1 mesh VASP's real part begins with the static tensor:

```
  frequency dependent      REAL DIELECTRIC FUNCTION (independent particle, no local field effects) density-density
     E(ev)        X           Y           Z
    0.000000   10.695629    8.001232    8.934975
```

On the 9×2×1 mesh VASP's real part begins with the static tensor:

```
  frequency dependent      REAL DIELECTRIC FUNCTION (independent particle, no local field effects) density-density
     E(ev)        X           Y           Z
    0.000000   11.032337    8.030626    8.876758
```

| Mesh | Distinct points | Bands | Complete to (eV) | Least direct gap (eV) | ε₁(0) along x | Along y | Along z | Mean |
| --- | --- | --- | --- | --- | --- | --- | --- | --- |
| 7×1×1 | 4 | 592 | 20.83 | 0.278 | 10.457 | 7.977 | 8.922 | 9.118 |
| 9×2×1 | 9 | 592 | 20.74 | 0.218 | 10.796 | 7.808 | 8.857 | 9.154 |

A run is complete up to its top band's lowest level, measured from the valence top. VASP rounds the number of bands up to suit its processors, so two meshes can have unlike numbers. The finer mesh is the one used from here on. As a check, the static limit was also summed directly from the dipoles at the mesh's points, as ε = 1 + (8π e²/V) Σ w r²/ΔE, where r² is the squared dipole as a mean over x, y and z, with e² = 14.400 eV Å, V = 1441.06 Å³ and w each point's weight with its spins. That gives 9.154, against 9.313 from VASP. Up to 18 eV, where both runs are complete, this sum is 9.049 on the coarser mesh and 9.085 on the finer. The table shows how this sum and the oscillator strengths build up with the transitions' energy.

| Up to (eV) | ε₁(0) so far | Electrons' worth of strength |
| --- | --- | --- |
| 1 | 1.056 | 0.04 |
| 2 | 2.978 | 5.14 |
| 3 | 4.184 | 12.90 |
| 4 | 5.026 | 23.69 |
| 5 | 5.945 | 43.22 |
| 6 | 6.829 | 71.11 |
| 7 | 7.395 | 95.91 |
| 8 | 7.822 | 120.97 |
| 10 | 8.462 | 174.31 |
| 12 | 8.806 | 217.00 |
| 14 | 8.966 | 244.91 |
| 16 | 9.044 | 262.81 |
| 18 | 9.085 | 275.05 |
| 20 | 9.109 | 284.04 |
| 22 | 9.123 | 290.55 |
| 24 | 9.131 | 294.73 |
| 26 | 9.134 | 296.70 |
| 28 | 9.135 | 297.45 |
| 30 | 9.135 | 297.80 |
| all | 9.154 | 326.64 |

A complete set of bands would give about the cell's 384 electrons, so 57 are missing, all in transitions above 20.74 eV. One electron's strength at the energy ΔE adds (4π e² ħ²/mV)/ΔE² = 0.96 eV²/ΔE² to the static permittivity. So the permittivity here is too low, by at most 57 × 0.96/20.74² = 0.13, and by less as far as those transitions lie higher.

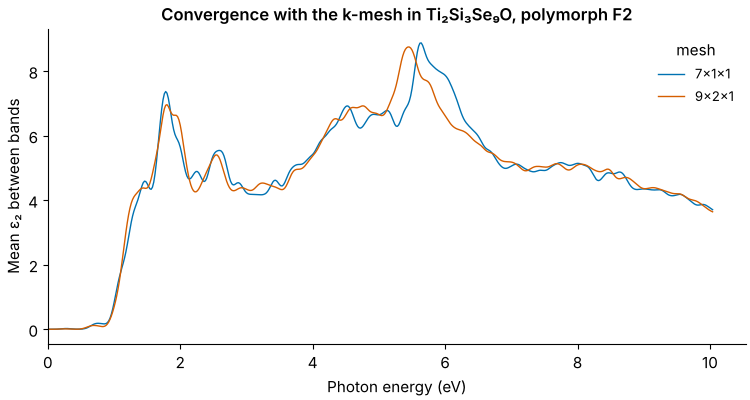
The mean ε₂ of transitions between bands on each k-mesh, as calculated, with no shift and no further smoothing.

#### The gap

The band edges were sought on the finer mesh and in a further run at the held density, at Γ and at the band edges' own points. These are VASP's levels in eV round the gap, where the edges and the least direct gap lie.

```
 k-point     2 :       0.0000    0.0000    0.0000
  band No.  band energies     occupation
    191       3.3825      2.00000
    192       3.4079      1.99954
    193       3.4575      0.00046
    194       3.5419      0.00000
```

So r²SCAN+rVV10 has the valence top at Γ and the conduction bottom at Γ, and its gap is 3.4575 − 3.4079 = 0.050 eV. The least direct gap is 0.050 eV, at Γ.

A semilocal functional tends to make gaps too narrow, so the levels were calculated again in the hybrid HSE06. A gap needs fewer k-points than a spectrum does. It was run at 500 eV on a 5×1×1 mesh, with the band edges' own points added at no weight where the mesh lacks them. r²SCAN was run first with the same settings and no rVV10, to give the starting orbitals and a gap to compare with.

```
 k-point     1 :       0.0000    0.0000    0.0000
  band No.  band energies     occupation
    191       3.3517      2.00000
    192       3.4068      1.96326
    193       3.4954      0.03674
    194       3.5897      0.00000
```

Its gap is 3.4954 − 3.4068 = 0.089 eV, and its least direct gap among these few points 0.089 eV. The hybrid then took these settings and cycles.

```
ENCUT = 500
NBANDS = 240
GGA = PE
LHFCALC = True
HFSCREEN = 0.20787
PRECFOCK = Fast
```

```
       N       E                     dE             d eps       ncg     rms          rms(c)
DAV:   1    -0.414248836303E+03   -0.41425E+03   -0.93891E+00  2176   0.177E+01    0.369E+00
DAV:   2    -0.414130945587E+03    0.11789E+00   -0.15607E+00  2608   0.631E+00    0.286E+00
DAV:   3    -0.414135422335E+03   -0.44767E-02   -0.34363E-01  2640   0.324E+00    0.251E+00
DAV:   4    -0.414028961881E+03    0.10646E+00   -0.13090E-01  2592   0.195E+00    0.190E+00
DAV:   5    -0.414102306300E+03   -0.73344E-01   -0.28359E-01  2384   0.189E+00    0.141E+00
DAV:   6    -0.414101722272E+03    0.58403E-03   -0.68516E-02  2544   0.137E+00    0.112E+00
DAV:   7    -0.414090909803E+03    0.10812E-01   -0.28711E-02  2432   0.675E-01    0.806E-01
DAV:   8    -0.414088392845E+03    0.25170E-02   -0.15836E-02  2288   0.464E-01    0.578E-01
DAV:   9    -0.414087699123E+03    0.69372E-03   -0.35885E-03  1600   0.268E-01    0.432E-01
DAV:  10    -0.414086635173E+03    0.10640E-02   -0.10046E-03  1120   0.265E-01    0.321E-01
DAV:  11    -0.414086220542E+03    0.41463E-03   -0.22258E-03  1360   0.242E-01
   1 F= -.41408622E+03 E0= -.41408622E+03  d E =-.918706E-11
```

These are its levels at every point that was run.

```
 k-point     1 :       0.0000    0.0000    0.0000
  band No.  band energies     occupation
    191       3.3525      2.00000
    192       3.3758      2.00000
    193       3.6565      0.00000
    194       3.7429      0.00000
 k-point     2 :       0.2000    0.0000    0.0000
  band No.  band energies     occupation
    191       2.7972      2.00000
    192       2.8824      2.00000
    193       3.9226      0.00000
    194       3.9772      0.00000
 k-point     3 :       0.4000    0.0000    0.0000
  band No.  band energies     occupation
    191       2.5125      2.00000
    192       2.5765      2.00000
    193       3.9656      0.00000
    194       3.9820      0.00000
```

The valence top lies at Γ and the conduction bottom at Γ, so the gap is 3.6565 − 3.3758 = 0.281 eV. Among these points the least direct gap is 0.281 eV, at Γ. At the same settings the hybrid thus changes the gap by +0.192 eV. Those settings, with no rVV10, a lower cutoff and fewer points, take the gap from r²SCAN+rVV10's 0.050 to 0.089 eV, which no error bar here covers. Against the gap of the spectrum's own bands, HSE06's lies 0.2807 − 0.0496 = 0.2311 eV higher. Moving all their empty levels up by that puts their least direct gap at 0.050 + 0.231 = 0.28 eV.

For an error bar both were run again on a 3×1×1 mesh. First r²SCAN, then HSE06:

```
 k-point     1 :       0.0000    0.0000    0.0000
  band No.  band energies     occupation
    191       3.3289      2.00000
    192       3.3766      1.99995
    193       3.5489      0.00005
    194       3.6404      0.00000
```

```
 k-point     1 :       0.0000    0.0000    0.0000
  band No.  band energies     occupation
    191       3.2563      2.00000
    192       3.3126      2.00000
    193       3.7706      0.00000
    194       3.8577      0.00000
```

Here the gaps are 3.5489 − 3.3766 = 0.172 eV and 3.7706 − 3.3126 = 0.458 eV, so the hybrid's change is +0.286 eV. HSE06's gaps on the two meshes differ by |0.2807 − 0.4580| = 0.1773 eV.

Heavy atoms' orbitals make up part of the band edges, so r²SCAN was also run with spinors and spin–orbit coupling, self-consistently on a 3×1×1 mesh with the band edges' own points added. Without the coupling it gave edges that are already printed above. These are the edges with it, where each level holds one electron.

```
 k-point     1 :       0.0000    0.0000    0.0000
  band No.  band energies     occupation
    381       3.3965      0.99951
    382       3.3965      0.99951
    383       3.4234      0.97852
    384       3.4238      0.97756
    385       3.5089      0.02249
    386       3.5089      0.02241
    387       3.5924      0.00000
    388       3.5925      0.00000
```

The gap goes from 3.5489 − 3.3766 = 0.172 eV to 3.5089 − 3.4238 = 0.085 eV, a change of -0.087 eV. Added to HSE06's gap, that gives 0.19 eV. The spectrum below leaves the coupling out.

#### Which transitions are allowed

A transition's oscillator strength along an axis is f = ΔE |r|² / (ħ²/2m), with r the dipole between its two states, read from VASP's file WAVEDER. It is added up over degenerate levels, for one spin. ħ²/2m is 3.810 eV Å². Here and below, physical constants are CODATA's. V1 is the highest filled band and C1 the lowest empty one. Here a transition counts as allowed if f reaches 0.05 along some axis, as forbidden if it stays under 0.001, and as weak in between. These are the lowest at the points of the further run, among those from at most the 11 highest filled bands to at most the 7 lowest empty ones, with r²SCAN+rVV10's own energies.

At (0.056, 0.25, 0):

| ΔE (eV) | From | To | r² along x, y, z (Å²) | f along x | f along y | f along z | Kind |
| --- | --- | --- | --- | --- | --- | --- | --- |
| 0.218 | V1 (Se p 64% and Ti d 34%) | C1 (Ti d 78% and Se p 17%) | 0.0002, 0.0027, 0.0057 | 0.0000 | 0.0001 | 0.0003 | forbidden |
| 0.235 | V2 (Se p 62% and Ti d 36%) | C1 (Ti d 78% and Se p 17%) | 0.0027, 0.0056, 0.0223 | 0.0002 | 0.0003 | 0.0014 | weak |
| 0.310 | V1 (Se p 64% and Ti d 34%) | C2 (Ti d 79% and Se p 15%) | 0.0002, 0.0000, 0.0005 | 0.0000 | 0.0000 | 0.0000 | forbidden |
| 0.326 | V2 (Se p 62% and Ti d 36%) | C2 (Ti d 79% and Se p 15%) | 0.0001, 0.0000, 0.0019 | 0.0000 | 0.0000 | 0.0002 | forbidden |
| 0.591 | V1 (Se p 64% and Ti d 34%) | C3 (Ti d 85%) | 0.0001, 0.0005, 0.0015 | 0.0000 | 0.0001 | 0.0002 | forbidden |
| 0.607 | V2 (Se p 62% and Ti d 36%) | C3 (Ti d 85%) | 0.0000, 0.0011, 0.0105 | 0.0000 | 0.0002 | 0.0017 | weak |
| 0.622 | V3 (Se p 70% and Ti d 28%) | C1 (Ti d 78% and Se p 17%) | 0.0019, 0.0100, 0.0298 | 0.0003 | 0.0016 | 0.0049 | weak |
| 0.637 | V1 (Se p 64% and Ti d 34%) | C4 (Ti d 78% and Se p 16%) | 0.0064, 0.0233, 0.0397 | 0.0011 | 0.0039 | 0.0066 | weak |
| 0.653 | V1 (Se p 64% and Ti d 34%) | C5 (Ti d 85%) | 0.0007, 0.0020, 0.0116 | 0.0001 | 0.0003 | 0.0020 | weak |
| 0.654 | V2 (Se p 62% and Ti d 36%) | C4 (Ti d 78% and Se p 16%) | 0.0041, 0.0181, 0.0362 | 0.0007 | 0.0031 | 0.0062 | weak |
| 0.670 | V2 (Se p 62% and Ti d 36%) | C5 (Ti d 85%) | 0.0000, 0.0033, 0.0023 | 0.0000 | 0.0006 | 0.0004 | forbidden |
| 0.684 | V4 (Se p 65% and Ti d 33%) | C1 (Ti d 78% and Se p 17%) | 0.0005, 0.0256, 0.0264 | 0.0001 | 0.0046 | 0.0047 | weak |

At Γ:

| ΔE (eV) | From | To | r² along x, y, z (Å²) | f along x | f along y | f along z | Kind |
| --- | --- | --- | --- | --- | --- | --- | --- |
| 0.050 | V1 (Se p 62% and Ti d 36%) | C1 (Ti d 78% and Se p 16%) | 0.0093, 0.0000, 0.0000 | 0.0001 | 0.0000 | 0.0000 | forbidden |
| 0.075 | V2 (Se p 60% and Ti d 38%) | C1 (Ti d 78% and Se p 16%) | 0.1468, 0.0000, 0.0001 | 0.0029 | 0.0000 | 0.0000 | weak |
| 0.134 | V1 (Se p 62% and Ti d 36%) | C2 (Ti d 81% and Se p 12%) | 0.0058, 0.0000, 0.0000 | 0.0002 | 0.0000 | 0.0000 | forbidden |
| 0.159 | V2 (Se p 60% and Ti d 38%) | C2 (Ti d 81% and Se p 12%) | 0.0047, 0.0000, 0.0000 | 0.0002 | 0.0000 | 0.0000 | forbidden |
| 0.440 | V3 (Se p 72% and Ti d 27%) | C1 (Ti d 78% and Se p 16%) | 0.1972, 0.0000, 0.0000 | 0.0228 | 0.0000 | 0.0000 | weak |
| 0.475 | V1 (Se p 62% and Ti d 36%) | C3 (Ti d 78% and Se p 15%) | 0.3443, 0.0000, 0.0000 | 0.0429 | 0.0000 | 0.0000 | weak |
| 0.500 | V2 (Se p 60% and Ti d 38%) | C3 (Ti d 78% and Se p 15%) | 0.3640, 0.0000, 0.0000 | 0.0478 | 0.0000 | 0.0000 | weak |
| 0.510 | V4 (Se p 95%) | C1 (Ti d 78% and Se p 16%) | 0.0517, 0.0001, 0.0000 | 0.0069 | 0.0000 | 0.0000 | weak |
| 0.511 | V1 (Se p 62% and Ti d 36%) | C4 (Ti d 85%) | 0.0007, 0.0000, 0.0000 | 0.0001 | 0.0000 | 0.0000 | forbidden |
| 0.520 | V5 (Se p 68% and Ti d 31%) | C1 (Ti d 78% and Se p 16%) | 0.0997, 0.0000, 0.0003 | 0.0136 | 0.0000 | 0.0000 | weak |
| 0.524 | V3 (Se p 72% and Ti d 27%) | C2 (Ti d 81% and Se p 12%) | 0.0003, 0.0000, 0.0000 | 0.0001 | 0.0000 | 0.0000 | forbidden |
| 0.536 | V2 (Se p 60% and Ti d 38%) | C4 (Ti d 85%) | 0.0071, 0.0000, 0.0000 | 0.0010 | 0.0000 | 0.0000 | weak |

The lowest transition, at Γ, goes from Se p 62% and Ti d 36% to Ti d 78% and Se p 16%. It is forbidden. None of the transitions listed is allowed.

#### The spectrum

These are rows of VASP's imaginary part, every 0.1 eV and then every 0.5, on the 9×2×1 mesh, from just under the gap, before any shift.

```
  frequency dependent IMAGINARY DIELECTRIC FUNCTION (independent particle, no local field effects) density-density
     E(ev)      X         Y         Z
    0.000000    0.000000    0.000000   -0.000000
    0.100000    0.140491    0.171754    0.005083
    0.200000    0.045116    0.061091    0.024858
    0.300000    0.032061    0.031258    0.033906
    0.400000    0.046751    0.044913    0.034388
    0.500000    0.019879    0.023175    0.036312
    0.600000    0.062696    0.067629    0.138557
    0.700000    0.266017    0.114303    0.230907
    0.800000    0.228868    0.072870    0.196284
    0.900000    0.172991    0.047901    0.380444
    1.000000    0.791100    0.094850    1.212766
    1.100000    3.016404    0.247161    2.172726
    1.200000    6.395718    0.534356    3.095705
    1.300000    8.227665    0.971461    2.762574
    1.400000    8.083927    1.539979    3.152864
    1.500000    6.742779    2.401983    3.951412
    1.600000    6.587950    3.234226    5.004351
    1.700000    9.471669    3.343045    5.317358
    1.800000   13.110730    3.036066    4.653343
    1.900000   13.443549    2.265220    4.447603
    2.000000   12.640680    2.404625    4.045848
    2.100000    7.701947    3.365443    3.848591
    2.200000    4.916002    4.006284    3.914448
    2.300000    4.783595    4.182763    4.334214
    2.400000    4.704959    5.281480    4.695004
    2.500000    4.887286    5.606778    5.410782
    2.600000    5.100229    4.692996    5.942295
    2.700000    4.490948    3.588548    5.658245
    2.800000    4.057296    3.285051    5.611857
    2.900000    3.805004    3.520812    5.888477
    3.000000    3.523825    3.733419    5.759243
    3.100000    3.755522    3.810397    5.436076
    3.200000    4.163808    4.077171    5.310743
    3.300000    4.200265    3.866535    5.425522
    3.400000    3.952404    3.649806    5.684273
    3.500000    3.889482    3.560517    5.578926
    3.600000    3.891168    3.926685    5.495051
    3.700000    4.535703    4.404094    5.705604
    3.800000    4.501542    4.624731    5.775242
    3.900000    4.459399    5.281862    5.562102
    4.000000    4.973256    5.285970    5.842060
    4.100000    5.687626    4.995349    6.406909
    4.200000    6.112816    5.054318    7.098494
    4.300000    6.507924    5.529706    7.287685
    4.400000    6.589196    5.955946    6.918462
    4.500000    6.901300    6.333901    6.756957
    4.600000    7.575111    6.588397    6.485255
    4.700000    8.117363    6.363510    6.142634
    4.800000    8.566263    6.253666    5.809556
    4.900000    8.157271    6.234196    5.772326
    5.000000    7.522777    6.524119    5.854424
    5.100000    7.494091    6.853336    5.826083
    5.200000    8.892965    6.895474    5.776512
    5.300000   11.686123    6.572416    5.511227
    5.400000   13.448497    6.940686    5.550892
    5.500000   13.208287    7.233089    5.530096
    5.600000   11.460173    7.063019    5.571733
    5.700000   10.281099    7.124598    5.830188
    5.800000    9.134193    7.475257    5.820597
    5.900000    7.844366    7.383821    5.553113
    6.000000    6.921594    7.272713    5.677921
    6.100000    5.930622    7.467155    5.636900
    6.200000    5.312322    7.820194    5.420775
    6.300000    5.174240    7.824932    5.277128
    6.400000    4.886488    7.472932    5.416786
    6.500000    4.653043    7.033642    5.574309
    6.600000    4.360938    6.837240    5.541466
    6.700000    4.041883    6.833961    5.547346
    6.800000    4.085906    6.571184    5.246964
    6.900000    4.243417    6.395455    4.974432
    7.000000    4.467053    6.179731    4.903825
    7.100000    4.529426    6.036075    4.635373
    7.200000    4.505549    5.806846    4.459294
    7.300000    4.570396    5.660845    4.715326
    7.400000    4.826444    5.561936    4.775916
    7.500000    4.858105    5.565015    4.653709
    7.600000    4.858916    5.730783    4.569445
    7.700000    4.982253    5.949722    4.464350
    7.800000    4.567992    6.043840    4.417689
    7.900000    4.603992    5.669410    4.584159
    8.000000    4.608792    5.998601    4.647921
    8.100000    4.504166    6.191265    4.611118
    8.200000    4.498699    5.918480    4.615666
    8.300000    4.413705    5.635817    4.628744
    8.400000    4.315728    5.800381    4.586577
    8.500000    4.478358    5.824121    4.457696
    8.600000    4.319730    5.377596    4.367794
    8.700000    4.239765    5.404020    4.415475
    8.800000    4.127774    5.307840    4.511438
    8.900000    3.956953    5.000022    4.504715
    9.000000    3.993324    4.747150    4.341637
    9.100000    4.024271    4.746560    4.388146
    9.200000    3.941608    4.787681    4.381489
    9.300000    3.924510    4.706606    4.254697
    9.400000    3.816843    4.571205    4.324478
    9.500000    3.668435    4.483922    4.452612
    9.600000    3.622581    4.404724    4.400609
    9.700000    3.482249    4.332158    4.284179
    9.800000    3.416438    4.210027    4.264906
    9.900000    3.372626    4.016976    4.083196
   10.000000    3.351062    3.820740    3.870357
   10.500000    3.108812    3.254549    3.643824
   11.000000    2.774878    2.791411    3.352226
   11.500000    2.330395    2.369927    2.878166
   12.000000    1.918413    2.079126    2.557067
   12.500000    1.625027    1.807127    2.123074
   13.000000    1.433172    1.539157    1.834533
   13.500000    1.325099    1.362939    1.498275
   14.000000    1.111880    1.070397    1.308016
   14.500000    1.091897    0.943260    1.127756
   15.000000    0.934137    0.812090    0.910168
   15.500000    0.810841    0.715860    0.753303
   16.000000    0.733731    0.664930    0.686147
   16.500000    0.635062    0.564953    0.613040
   17.000000    0.518244    0.535640    0.565032
   17.500000    0.470181    0.456275    0.509265
   18.000000    0.443850    0.413307    0.462073
   18.500000    0.395973    0.361377    0.411806
   19.000000    0.374980    0.323473    0.369921
   19.500000    0.329363    0.297707    0.339219
   20.000000    0.300831    0.271349    0.303546
   20.500000    0.263935    0.235953    0.266020
```

Every transition under 30 eV was moved up by the 0.231 eV that brings the gap to HSE06's, with its dipole kept, and ε₁ was found again. That takes the mean static permittivity from 9.15 to 8.59, with principal values from 7.29 to 10.03.

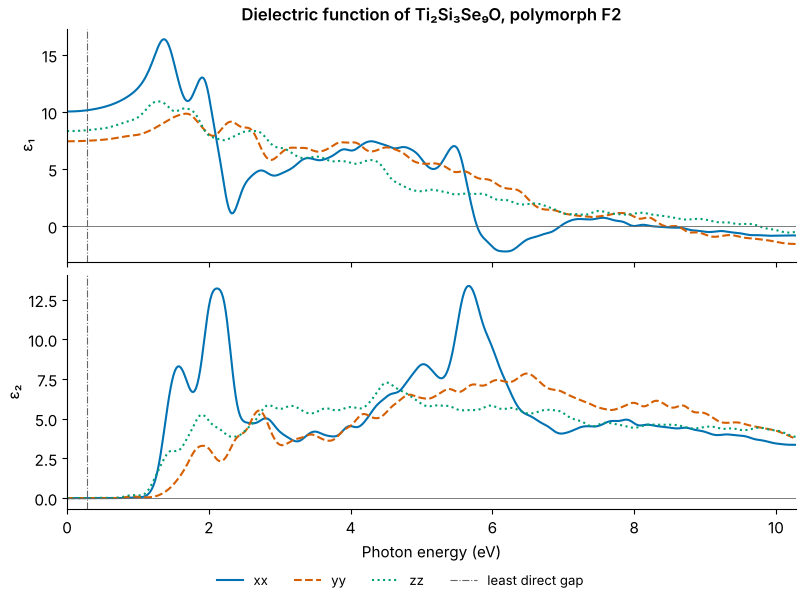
The real (top) and imaginary (bottom) diagonal parts of the dielectric tensor from independent transitions in r²SCAN+rVV10, moved up by 0.23 eV to HSE06's gap, smoothed by 0.05 eV.

The table gives the tensor that results, in the axes above, each value as a mean over 0.02 eV. The complex index is n + ik = √ε, the absorption coefficient is α = 4πk/λ, and the reflectance face on is |(√ε − 1)/(√ε + 1)|². In the table n, k and α are those of the mean of the tensor's diagonal, and R is the mean over its three principal polarisations.

| Energy (eV) | ε₁ xx | ε₁ yy | ε₁ zz | ε₁ xy | ε₁ xz | ε₁ yz | ε₂ xx | ε₂ yy | ε₂ zz | ε₂ xy | ε₂ xz | ε₂ yz | n | k | α (1/µm) | R (%) |
| --- | --- | --- | --- | --- | --- | --- | --- | --- | --- | --- | --- | --- | --- | --- | --- | --- |
| 0.0 | 10.03 | 7.43 | 8.32 | -0.01 | -0.01 | 0.38 | 0.00 | 0.00 | 0.00 | 0.00 | 0.00 | 0.00 | 2.931 | 0.000 | 0.00 | 24.0 |
| 0.1 | 10.05 | 7.43 | 8.33 | -0.01 | -0.01 | 0.38 | 0.00 | 0.00 | 0.00 | 0.00 | 0.00 | 0.00 | 2.933 | 0.000 | 0.00 | 24.0 |
| 0.2 | 10.09 | 7.45 | 8.36 | -0.01 | -0.01 | 0.38 | 0.00 | 0.00 | 0.00 | 0.00 | 0.00 | 0.00 | 2.938 | 0.000 | 0.00 | 24.1 |
| 0.3 | 10.16 | 7.48 | 8.41 | -0.01 | -0.01 | 0.39 | 0.00 | 0.00 | 0.00 | 0.00 | 0.00 | 0.00 | 2.946 | 0.000 | 0.00 | 24.2 |
| 0.4 | 10.26 | 7.51 | 8.48 | -0.01 | -0.01 | 0.40 | 0.00 | 0.01 | 0.02 | 0.00 | 0.00 | 0.00 | 2.958 | 0.001 | 0.01 | 24.3 |
| 0.5 | 10.40 | 7.56 | 8.54 | -0.01 | -0.01 | 0.41 | 0.00 | 0.01 | 0.03 | 0.00 | 0.00 | 0.00 | 2.972 | 0.002 | 0.01 | 24.5 |
| 0.6 | 10.58 | 7.62 | 8.66 | -0.01 | -0.01 | 0.42 | 0.00 | 0.00 | 0.01 | 0.00 | 0.00 | 0.00 | 2.992 | 0.001 | 0.00 | 24.7 |
| 0.7 | 10.81 | 7.72 | 8.85 | -0.01 | -0.01 | 0.45 | 0.00 | 0.00 | 0.01 | 0.00 | 0.00 | 0.00 | 3.021 | 0.001 | 0.01 | 25.1 |
| 0.8 | 11.12 | 7.84 | 9.08 | -0.02 | -0.02 | 0.49 | 0.01 | 0.04 | 0.09 | 0.00 | 0.00 | 0.03 | 3.057 | 0.008 | 0.06 | 25.5 |
| 0.9 | 11.52 | 7.91 | 9.24 | -0.02 | -0.02 | 0.49 | 0.03 | 0.11 | 0.20 | 0.00 | -0.01 | 0.07 | 3.092 | 0.018 | 0.17 | 25.9 |
| 1.0 | 12.05 | 7.98 | 9.48 | -0.01 | -0.01 | 0.49 | 0.04 | 0.09 | 0.17 | 0.00 | -0.01 | 0.05 | 3.137 | 0.016 | 0.16 | 26.4 |
| 1.1 | 12.90 | 8.17 | 10.09 | -0.02 | -0.01 | 0.58 | 0.08 | 0.04 | 0.20 | 0.00 | 0.00 | 0.03 | 3.223 | 0.017 | 0.19 | 27.4 |
| 1.2 | 14.27 | 8.45 | 10.83 | -0.02 | -0.03 | 0.72 | 0.47 | 0.06 | 0.88 | 0.00 | 0.00 | 0.15 | 3.345 | 0.071 | 0.86 | 28.7 |
| 1.3 | 16.08 | 8.80 | 10.96 | -0.03 | -0.03 | 0.72 | 2.01 | 0.17 | 1.87 | 0.00 | -0.02 | 0.38 | 3.462 | 0.195 | 2.57 | 30.0 |
| 1.4 | 16.55 | 9.18 | 10.70 | -0.03 | -0.01 | 0.53 | 5.30 | 0.44 | 2.80 | -0.01 | -0.02 | 0.55 | 3.508 | 0.406 | 5.75 | 30.9 |
| 1.5 | 14.60 | 9.54 | 9.93 | -0.04 | -0.04 | 0.29 | 8.02 | 0.83 | 3.03 | -0.02 | -0.02 | 0.44 | 3.419 | 0.579 | 8.80 | 30.8 |
| 1.6 | 11.93 | 9.76 | 10.27 | -0.02 | -0.02 | 0.31 | 8.45 | 1.42 | 2.97 | -0.05 | -0.05 | 0.29 | 3.327 | 0.643 | 10.43 | 30.6 |
| 1.7 | 10.60 | 9.92 | 10.30 | 0.01 | -0.01 | 0.51 | 7.16 | 2.13 | 3.82 | -0.04 | -0.05 | 0.16 | 3.274 | 0.668 | 11.50 | 30.2 |
| 1.8 | 11.84 | 9.47 | 10.06 | 0.02 | 0.02 | 0.76 | 6.41 | 3.07 | 4.71 | -0.01 | -0.05 | 0.61 | 3.311 | 0.714 | 13.03 | 30.5 |
| 1.9 | 13.43 | 8.69 | 8.79 | -0.01 | 0.03 | 0.21 | 8.42 | 3.33 | 5.43 | 0.01 | -0.04 | 0.91 | 3.323 | 0.861 | 16.58 | 31.1 |
| 2.0 | 11.73 | 8.00 | 7.83 | -0.02 | 0.04 | -0.11 | 12.58 | 3.22 | 4.85 | -0.02 | -0.03 | 0.63 | 3.214 | 1.070 | 21.70 | 31.2 |
| 2.1 | 7.76 | 7.86 | 7.74 | 0.00 | 0.05 | -0.26 | 13.20 | 2.41 | 4.46 | -0.03 | -0.01 | 0.34 | 3.005 | 1.114 | 23.70 | 30.5 |
| 2.2 | 4.20 | 8.68 | 7.45 | 0.01 | 0.05 | -0.12 | 13.17 | 2.26 | 4.21 | -0.02 | 0.03 | -0.06 | 2.846 | 1.150 | 25.65 | 31.1 |
| 2.3 | 0.63 | 9.27 | 7.71 | 0.01 | 0.01 | 0.21 | 9.47 | 3.04 | 3.82 | -0.01 | 0.03 | -0.22 | 2.634 | 1.033 | 24.08 | 30.8 |
| 2.4 | 1.80 | 8.88 | 7.98 | 0.01 | 0.01 | 0.51 | 5.44 | 3.95 | 3.88 | -0.01 | 0.01 | -0.12 | 2.631 | 0.841 | 20.45 | 26.8 |
| 2.5 | 3.71 | 8.58 | 8.33 | -0.01 | 0.02 | 0.68 | 4.75 | 4.04 | 4.16 | 0.00 | 0.04 | -0.09 | 2.738 | 0.789 | 19.98 | 25.6 |
| 2.6 | 4.38 | 8.61 | 8.30 | -0.01 | -0.02 | 1.09 | 4.70 | 4.90 | 4.64 | -0.02 | 0.05 | 0.15 | 2.796 | 0.848 | 22.35 | 26.3 |
| 2.7 | 4.91 | 7.36 | 8.37 | 0.01 | -0.05 | 1.10 | 4.76 | 5.68 | 5.12 | -0.03 | 0.01 | 0.77 | 2.784 | 0.932 | 25.51 | 26.6 |
| 2.8 | 4.80 | 5.96 | 7.79 | 0.01 | -0.03 | 0.69 | 5.13 | 5.10 | 5.89 | -0.01 | -0.03 | 1.03 | 2.681 | 1.002 | 28.44 | 26.2 |
| 2.9 | 4.35 | 5.72 | 7.01 | 0.02 | 0.01 | 0.44 | 4.73 | 3.86 | 5.80 | 0.00 | 0.00 | 1.06 | 2.563 | 0.936 | 27.51 | 24.4 |
| 3.0 | 4.53 | 6.31 | 6.85 | 0.00 | -0.03 | 0.28 | 4.15 | 3.28 | 5.56 | 0.01 | 0.01 | 0.96 | 2.570 | 0.842 | 25.60 | 23.6 |
| 3.1 | 4.82 | 6.82 | 6.74 | -0.01 | -0.02 | 0.32 | 3.87 | 3.40 | 5.77 | -0.01 | -0.02 | 1.06 | 2.611 | 0.832 | 26.15 | 23.9 |
| 3.2 | 5.16 | 6.88 | 6.26 | 0.01 | 0.00 | 0.05 | 3.57 | 3.71 | 5.83 | -0.01 | -0.02 | 1.21 | 2.608 | 0.837 | 27.16 | 24.0 |
| 3.3 | 5.78 | 6.84 | 5.94 | 0.00 | 0.01 | -0.23 | 3.60 | 3.76 | 5.55 | -0.01 | -0.01 | 1.06 | 2.620 | 0.821 | 27.48 | 24.1 |
| 3.4 | 6.01 | 6.83 | 5.98 | 0.01 | 0.00 | -0.28 | 4.04 | 4.01 | 5.32 | -0.01 | 0.00 | 0.92 | 2.643 | 0.844 | 29.07 | 24.6 |
| 3.5 | 5.82 | 6.50 | 6.11 | 0.02 | 0.01 | -0.41 | 4.25 | 3.98 | 5.35 | 0.00 | 0.00 | 0.81 | 2.624 | 0.862 | 30.59 | 24.5 |
| 3.6 | 5.75 | 6.55 | 6.03 | 0.00 | 0.00 | -0.37 | 4.02 | 3.70 | 5.64 | 0.02 | 0.00 | 0.53 | 2.614 | 0.852 | 31.08 | 24.3 |
| 3.7 | 6.01 | 6.82 | 5.68 | -0.01 | 0.02 | -0.10 | 3.91 | 3.57 | 5.65 | 0.00 | 0.00 | 0.57 | 2.621 | 0.835 | 31.33 | 24.3 |
| 3.8 | 6.37 | 7.28 | 5.68 | 0.00 | -0.01 | -0.21 | 3.84 | 3.77 | 5.47 | -0.01 | 0.03 | 0.70 | 2.667 | 0.817 | 31.48 | 24.7 |
| 3.9 | 6.84 | 7.35 | 5.71 | 0.01 | -0.02 | -0.14 | 4.31 | 4.31 | 5.64 | 0.01 | -0.01 | 0.62 | 2.719 | 0.874 | 34.56 | 25.7 |
| 4.0 | 6.54 | 7.30 | 5.55 | -0.02 | 0.03 | -0.10 | 4.60 | 4.50 | 5.77 | 0.01 | -0.01 | 0.85 | 2.702 | 0.917 | 37.18 | 25.9 |
| 4.1 | 6.83 | 7.34 | 5.40 | -0.01 | -0.01 | -0.39 | 4.39 | 5.08 | 5.64 | -0.01 | 0.05 | 0.99 | 2.717 | 0.927 | 38.50 | 26.2 |
| 4.2 | 7.32 | 6.69 | 5.71 | 0.00 | -0.05 | -0.67 | 4.80 | 5.37 | 5.70 | 0.01 | 0.01 | 0.87 | 2.740 | 0.966 | 41.10 | 26.8 |
| 4.3 | 7.49 | 6.49 | 5.81 | -0.03 | -0.05 | -0.78 | 5.46 | 5.06 | 6.19 | 0.01 | -0.02 | 0.51 | 2.759 | 1.009 | 43.97 | 27.4 |
| 4.4 | 7.24 | 6.71 | 5.61 | -0.03 | -0.01 | -0.50 | 6.02 | 5.01 | 6.86 | -0.02 | -0.06 | 0.30 | 2.771 | 1.076 | 47.99 | 28.1 |
| 4.5 | 7.11 | 6.95 | 4.74 | 0.00 | 0.04 | -0.32 | 6.36 | 5.36 | 7.39 | -0.01 | -0.02 | 0.50 | 2.757 | 1.155 | 52.70 | 29.0 |
| 4.6 | 6.76 | 6.77 | 3.93 | -0.05 | 0.00 | -0.44 | 6.63 | 5.86 | 7.05 | -0.02 | 0.04 | 0.61 | 2.698 | 1.207 | 56.29 | 29.2 |
| 4.7 | 6.91 | 6.58 | 3.66 | -0.01 | -0.04 | -0.46 | 6.70 | 6.16 | 6.78 | -0.07 | -0.02 | 0.66 | 2.684 | 1.220 | 58.10 | 29.2 |
| 4.8 | 6.90 | 6.12 | 3.30 | 0.05 | 0.01 | -0.71 | 7.40 | 6.56 | 6.58 | -0.03 | -0.03 | 0.78 | 2.663 | 1.285 | 62.51 | 29.7 |
| 4.9 | 6.58 | 5.60 | 3.10 | 0.01 | 0.03 | -0.95 | 7.93 | 6.44 | 6.23 | 0.03 | -0.03 | 0.49 | 2.612 | 1.314 | 65.28 | 29.7 |
| 5.0 | 5.90 | 5.48 | 3.02 | -0.05 | 0.04 | -0.76 | 8.52 | 6.31 | 5.93 | -0.03 | 0.04 | 0.27 | 2.571 | 1.346 | 68.20 | 29.5 |
| 5.1 | 5.09 | 5.45 | 3.19 | 0.04 | -0.03 | -0.74 | 8.30 | 6.22 | 5.73 | -0.06 | 0.04 | 0.40 | 2.523 | 1.338 | 69.17 | 29.0 |
| 5.2 | 4.93 | 5.52 | 3.16 | 0.06 | -0.04 | -0.85 | 7.75 | 6.43 | 5.87 | 0.01 | 0.00 | 0.23 | 2.511 | 1.331 | 70.16 | 29.0 |
| 5.3 | 5.64 | 5.35 | 3.04 | 0.01 | -0.05 | -0.61 | 7.41 | 6.72 | 5.80 | 0.04 | -0.02 | 0.21 | 2.529 | 1.313 | 70.54 | 28.8 |
| 5.4 | 6.83 | 4.91 | 2.87 | -0.02 | -0.01 | -0.71 | 8.29 | 6.94 | 5.83 | 0.03 | -0.05 | 0.48 | 2.590 | 1.356 | 74.19 | 29.8 |
| 5.5 | 7.19 | 4.66 | 2.75 | -0.06 | 0.01 | -1.07 | 10.70 | 6.64 | 5.55 | -0.01 | -0.03 | 0.37 | 2.638 | 1.446 | 80.60 | 30.9 |
| 5.6 | 4.98 | 4.87 | 2.86 | 0.01 | 0.02 | -1.03 | 13.25 | 6.79 | 5.53 | -0.05 | -0.02 | 0.00 | 2.623 | 1.625 | 92.23 | 32.5 |
| 5.7 | 1.89 | 4.55 | 2.81 | 0.00 | 0.00 | -0.84 | 13.46 | 7.19 | 5.55 | 0.01 | 0.00 | 0.02 | 2.484 | 1.758 | 101.56 | 33.7 |
| 5.8 | -0.52 | 4.14 | 2.83 | -0.02 | -0.01 | -0.90 | 12.04 | 7.12 | 5.53 | -0.04 | -0.03 | 0.09 | 2.309 | 1.782 | 104.77 | 34.1 |
| 5.9 | -1.17 | 4.14 | 2.81 | 0.04 | 0.01 | -1.04 | 10.46 | 7.06 | 5.76 | -0.03 | -0.03 | 0.06 | 2.227 | 1.742 | 104.15 | 34.2 |
| 6.0 | -1.86 | 3.97 | 2.45 | 0.02 | 0.02 | -1.16 | 9.53 | 7.41 | 5.87 | 0.02 | -0.04 | -0.10 | 2.153 | 1.765 | 107.35 | 35.0 |
| 6.1 | -2.23 | 3.49 | 2.26 | -0.03 | 0.04 | -1.21 | 8.20 | 7.44 | 5.60 | 0.01 | 0.00 | -0.34 | 2.044 | 1.733 | 107.13 | 34.8 |
| 6.2 | -2.24 | 3.27 | 2.33 | -0.02 | 0.02 | -1.08 | 7.24 | 7.29 | 5.63 | -0.07 | 0.02 | -0.59 | 1.991 | 1.688 | 106.04 | 34.3 |
| 6.3 | -2.10 | 3.28 | 2.05 | 0.06 | 0.00 | -0.92 | 6.18 | 7.33 | 5.70 | -0.03 | 0.02 | -0.65 | 1.946 | 1.646 | 105.12 | 34.0 |
| 6.4 | -1.57 | 3.05 | 1.87 | 0.02 | -0.02 | -0.88 | 5.47 | 7.72 | 5.47 | 0.02 | 0.00 | -0.76 | 1.929 | 1.613 | 104.61 | 33.1 |
| 6.5 | -1.10 | 2.38 | 1.92 | 0.00 | -0.01 | -0.69 | 5.23 | 7.90 | 5.30 | 0.00 | -0.02 | -0.94 | 1.911 | 1.608 | 105.94 | 32.2 |
| 6.6 | -0.99 | 1.76 | 2.01 | 0.00 | 0.01 | -0.42 | 5.01 | 7.61 | 5.37 | 0.01 | -0.02 | -0.93 | 1.870 | 1.603 | 107.21 | 31.9 |
| 6.7 | -0.73 | 1.46 | 1.90 | -0.02 | 0.01 | -0.27 | 4.70 | 7.17 | 5.53 | -0.03 | 0.01 | -0.78 | 1.836 | 1.580 | 107.26 | 31.2 |
| 6.8 | -0.61 | 1.44 | 1.63 | 0.02 | -0.01 | -0.24 | 4.49 | 6.86 | 5.57 | -0.03 | -0.01 | -0.73 | 1.805 | 1.562 | 107.66 | 30.8 |
| 6.9 | -0.30 | 1.38 | 1.44 | 0.02 | 0.00 | -0.15 | 4.10 | 6.82 | 5.53 | -0.01 | 0.00 | -0.64 | 1.788 | 1.534 | 107.28 | 29.9 |
| 7.0 | 0.20 | 1.09 | 1.08 | 0.01 | -0.02 | -0.19 | 4.05 | 6.67 | 5.39 | -0.01 | -0.02 | -0.53 | 1.763 | 1.523 | 108.05 | 29.2 |
| 7.1 | 0.49 | 1.01 | 1.02 | 0.01 | 0.01 | -0.28 | 4.19 | 6.43 | 5.03 | -0.01 | -0.05 | -0.59 | 1.750 | 1.490 | 107.25 | 28.3 |
| 7.2 | 0.64 | 0.90 | 1.07 | -0.01 | 0.04 | -0.18 | 4.40 | 6.24 | 4.92 | -0.02 | -0.02 | -0.66 | 1.751 | 1.482 | 108.14 | 28.1 |
| 7.3 | 0.59 | 0.87 | 0.95 | 0.04 | 0.03 | -0.17 | 4.54 | 6.09 | 4.74 | -0.04 | 0.02 | -0.66 | 1.730 | 1.480 | 109.52 | 28.1 |
| 7.4 | 0.56 | 0.77 | 1.15 | 0.04 | 0.00 | -0.01 | 4.51 | 5.88 | 4.45 | 0.01 | 0.02 | -0.73 | 1.710 | 1.448 | 108.59 | 27.3 |
| 7.5 | 0.70 | 0.85 | 1.38 | 0.03 | -0.03 | 0.15 | 4.52 | 5.69 | 4.64 | 0.02 | 0.01 | -0.56 | 1.735 | 1.426 | 108.36 | 26.9 |
| 7.6 | 0.74 | 0.91 | 1.21 | -0.01 | -0.01 | 0.03 | 4.76 | 5.59 | 4.78 | 0.02 | -0.04 | -0.38 | 1.744 | 1.446 | 111.36 | 27.4 |
| 7.7 | 0.51 | 1.07 | 1.08 | 0.00 | 0.02 | -0.09 | 4.89 | 5.52 | 4.69 | -0.01 | -0.03 | -0.48 | 1.732 | 1.454 | 113.45 | 27.7 |
| 7.8 | 0.45 | 1.16 | 1.03 | 0.02 | 0.03 | 0.02 | 4.83 | 5.69 | 4.61 | -0.01 | -0.02 | -0.51 | 1.732 | 1.456 | 115.08 | 27.7 |
| 7.9 | 0.24 | 1.12 | 0.99 | 0.01 | 0.03 | -0.01 | 5.02 | 5.87 | 4.51 | 0.01 | -0.01 | -0.47 | 1.728 | 1.484 | 118.84 | 28.3 |
| 8.0 | -0.07 | 0.82 | 1.09 | 0.00 | 0.04 | 0.03 | 4.68 | 6.07 | 4.40 | 0.00 | 0.01 | -0.57 | 1.688 | 1.496 | 121.34 | 28.7 |
| 8.1 | 0.15 | 0.58 | 1.20 | 0.00 | 0.02 | 0.15 | 4.55 | 5.76 | 4.51 | 0.00 | 0.03 | -0.46 | 1.677 | 1.473 | 120.89 | 28.1 |
| 8.2 | 0.04 | 0.84 | 1.08 | 0.00 | -0.01 | 0.01 | 4.66 | 5.85 | 4.65 | -0.02 | 0.02 | -0.43 | 1.695 | 1.491 | 123.89 | 28.6 |
| 8.3 | -0.04 | 0.48 | 0.96 | 0.02 | 0.00 | 0.07 | 4.53 | 6.20 | 4.61 | -0.03 | 0.00 | -0.57 | 1.674 | 1.528 | 128.53 | 29.3 |
| 8.4 | -0.08 | 0.03 | 0.90 | 0.04 | -0.01 | 0.21 | 4.50 | 6.01 | 4.62 | -0.02 | 0.01 | -0.52 | 1.633 | 1.544 | 131.43 | 29.8 |
| 8.5 | -0.13 | -0.06 | 0.81 | 0.06 | -0.02 | 0.23 | 4.44 | 5.70 | 4.63 | 0.02 | -0.01 | -0.43 | 1.602 | 1.536 | 132.33 | 29.8 |
| 8.6 | -0.14 | 0.06 | 0.68 | 0.02 | 0.00 | 0.22 | 4.36 | 5.71 | 4.61 | 0.03 | -0.02 | -0.38 | 1.596 | 1.533 | 133.62 | 29.7 |
| 8.7 | -0.16 | -0.33 | 0.57 | 0.02 | 0.02 | 0.18 | 4.46 | 5.91 | 4.50 | 0.03 | -0.02 | -0.38 | 1.579 | 1.570 | 138.47 | 30.6 |
| 8.8 | -0.38 | -0.62 | 0.58 | 0.00 | 0.02 | 0.16 | 4.37 | 5.47 | 4.37 | 0.03 | 0.00 | -0.41 | 1.516 | 1.562 | 139.30 | 30.8 |
| 8.9 | -0.40 | -0.50 | 0.65 | -0.02 | 0.02 | 0.21 | 4.26 | 5.38 | 4.40 | 0.01 | 0.00 | -0.47 | 1.516 | 1.544 | 139.26 | 30.4 |
| 9.0 | -0.51 | -0.76 | 0.59 | 0.01 | 0.02 | 0.33 | 4.19 | 5.38 | 4.49 | -0.02 | 0.01 | -0.48 | 1.495 | 1.568 | 143.03 | 31.1 |
| 9.1 | -0.53 | -0.96 | 0.43 | 0.02 | 0.00 | 0.43 | 4.00 | 5.09 | 4.52 | 0.02 | 0.02 | -0.37 | 1.449 | 1.565 | 144.38 | 31.5 |
| 9.2 | -0.41 | -0.91 | 0.30 | -0.01 | 0.00 | 0.39 | 3.95 | 4.79 | 4.40 | 0.02 | 0.00 | -0.26 | 1.424 | 1.539 | 143.48 | 31.0 |
| 9.3 | -0.48 | -0.78 | 0.36 | 0.00 | 0.01 | 0.34 | 4.04 | 4.73 | 4.35 | -0.01 | 0.00 | -0.29 | 1.428 | 1.530 | 144.18 | 30.7 |
| 9.4 | -0.57 | -0.79 | 0.22 | 0.02 | 0.01 | 0.42 | 3.96 | 4.77 | 4.42 | 0.01 | 0.00 | -0.30 | 1.418 | 1.546 | 147.33 | 31.2 |
| 9.5 | -0.62 | -0.96 | 0.16 | 0.00 | 0.01 | 0.46 | 3.94 | 4.76 | 4.27 | 0.01 | 0.01 | -0.21 | 1.391 | 1.553 | 149.53 | 31.6 |
| 9.6 | -0.77 | -1.06 | 0.21 | 0.02 | 0.00 | 0.47 | 3.87 | 4.60 | 4.29 | 0.01 | 0.01 | -0.17 | 1.369 | 1.554 | 151.22 | 32.0 |
| 9.7 | -0.80 | -1.10 | 0.15 | 0.01 | 0.01 | 0.50 | 3.69 | 4.51 | 4.41 | 0.04 | -0.01 | -0.07 | 1.352 | 1.554 | 152.78 | 32.3 |
| 9.8 | -0.80 | -1.18 | -0.11 | -0.02 | 0.02 | 0.43 | 3.65 | 4.43 | 4.45 | 0.03 | 0.03 | 0.06 | 1.330 | 1.571 | 156.02 | 32.9 |
| 9.9 | -0.86 | -1.25 | -0.25 | -0.02 | -0.02 | 0.30 | 3.53 | 4.34 | 4.30 | 0.01 | 0.02 | 0.03 | 1.293 | 1.569 | 157.42 | 33.2 |
| 10.0 | -0.83 | -1.38 | -0.33 | -0.02 | -0.01 | 0.31 | 3.44 | 4.26 | 4.27 | 0.00 | 0.00 | -0.03 | 1.271 | 1.569 | 159.06 | 33.4 |
| 10.1 | -0.82 | -1.49 | -0.53 | -0.01 | -0.01 | 0.35 | 3.39 | 4.08 | 4.17 | -0.02 | -0.02 | -0.06 | 1.233 | 1.572 | 160.94 | 34.0 |
| 10.2 | -0.81 | -1.56 | -0.58 | 0.01 | 0.02 | 0.44 | 3.35 | 3.90 | 3.92 | 0.00 | -0.01 | 0.02 | 1.197 | 1.555 | 160.76 | 34.0 |
| 10.5 | -1.02 | -1.46 | -0.69 | 0.03 | -0.01 | 0.32 | 3.13 | 3.60 | 3.79 | -0.02 | -0.02 | 0.19 | 1.142 | 1.536 | 163.48 | 34.5 |
| 11.0 | -1.07 | -1.51 | -0.84 | 0.01 | 0.03 | 0.09 | 2.93 | 2.79 | 3.22 | -0.01 | 0.03 | 0.16 | 1.013 | 1.471 | 164.04 | 35.1 |
| 11.5 | -1.24 | -1.43 | -0.97 | 0.01 | -0.01 | 0.06 | 2.58 | 2.62 | 3.07 | 0.00 | 0.01 | 0.07 | 0.949 | 1.454 | 169.46 | 36.1 |
| 12.0 | -1.21 | -1.39 | -1.27 | 0.01 | -0.02 | 0.03 | 2.05 | 2.26 | 2.88 | 0.01 | 0.00 | 0.06 | 0.846 | 1.417 | 172.30 | 37.8 |
| 12.5 | -1.11 | -1.26 | -1.25 | -0.01 | 0.00 | -0.01 | 1.75 | 1.94 | 2.19 | 0.00 | 0.00 | 0.04 | 0.739 | 1.324 | 167.72 | 38.2 |
| 13.0 | -0.96 | -1.20 | -1.16 | 0.00 | 0.00 | 0.03 | 1.57 | 1.62 | 2.05 | 0.00 | 0.00 | 0.04 | 0.693 | 1.260 | 166.00 | 37.9 |
| 13.5 | -0.80 | -1.08 | -1.22 | 0.00 | 0.00 | 0.02 | 1.27 | 1.35 | 1.66 | 0.00 | 0.00 | 0.00 | 0.605 | 1.181 | 161.65 | 39.0 |
| 14.0 | -0.75 | -1.04 | -1.04 | 0.00 | 0.00 | 0.01 | 1.27 | 1.24 | 1.39 | 0.00 | 0.00 | 0.00 | 0.575 | 1.130 | 160.36 | 38.8 |
| 14.5 | -0.69 | -0.91 | -0.91 | 0.00 | 0.01 | 0.03 | 1.12 | 1.02 | 1.19 | 0.01 | 0.00 | -0.02 | 0.526 | 1.055 | 155.05 | 38.9 |
| 15.0 | -0.66 | -0.76 | -0.85 | -0.01 | -0.01 | 0.02 | 1.06 | 0.84 | 0.97 | 0.00 | 0.00 | 0.07 | 0.480 | 0.995 | 151.26 | 39.9 |
| 15.5 | -0.59 | -0.61 | -0.70 | -0.01 | 0.00 | -0.01 | 0.83 | 0.73 | 0.81 | 0.00 | 0.00 | 0.01 | 0.436 | 0.908 | 142.57 | 39.6 |
| 16.0 | -0.49 | -0.50 | -0.55 | 0.01 | 0.00 | -0.01 | 0.77 | 0.67 | 0.72 | 0.00 | 0.00 | 0.02 | 0.430 | 0.835 | 135.46 | 37.3 |
| 16.5 | -0.42 | -0.43 | -0.45 | 0.00 | -0.01 | -0.01 | 0.64 | 0.60 | 0.69 | 0.00 | 0.00 | 0.01 | 0.413 | 0.777 | 130.01 | 36.6 |
| 17.0 | -0.34 | -0.32 | -0.35 | 0.00 | 0.00 | 0.00 | 0.56 | 0.53 | 0.58 | 0.00 | 0.00 | 0.01 | 0.396 | 0.703 | 121.09 | 35.2 |
| 17.5 | -0.24 | -0.27 | -0.29 | 0.00 | 0.00 | 0.00 | 0.49 | 0.49 | 0.52 | 0.00 | 0.00 | 0.00 | 0.388 | 0.645 | 114.39 | 33.7 |
| 18.0 | -0.16 | -0.20 | -0.21 | 0.00 | 0.00 | 0.00 | 0.45 | 0.42 | 0.49 | 0.00 | 0.00 | 0.01 | 0.387 | 0.584 | 106.50 | 31.6 |
| 18.5 | -0.12 | -0.15 | -0.15 | 0.00 | 0.00 | 0.01 | 0.41 | 0.38 | 0.44 | 0.00 | 0.00 | 0.01 | 0.382 | 0.535 | 100.37 | 30.5 |
| 19.0 | -0.06 | -0.08 | -0.10 | 0.00 | 0.00 | 0.00 | 0.37 | 0.34 | 0.39 | 0.00 | 0.00 | 0.01 | 0.385 | 0.478 | 91.98 | 28.3 |
| 19.5 | -0.01 | -0.02 | -0.04 | 0.00 | 0.00 | 0.00 | 0.35 | 0.31 | 0.35 | 0.00 | 0.00 | 0.01 | 0.396 | 0.426 | 84.24 | 25.7 |
| 20.0 | 0.03 | 0.03 | 0.00 | 0.00 | 0.00 | 0.00 | 0.31 | 0.28 | 0.32 | 0.00 | 0.00 | 0.00 | 0.401 | 0.376 | 76.31 | 23.8 |
| 20.5 | 0.07 | 0.07 | 0.05 | 0.00 | 0.00 | 0.00 | 0.27 | 0.26 | 0.29 | 0.00 | 0.00 | 0.00 | 0.415 | 0.330 | 68.54 | 21.4 |

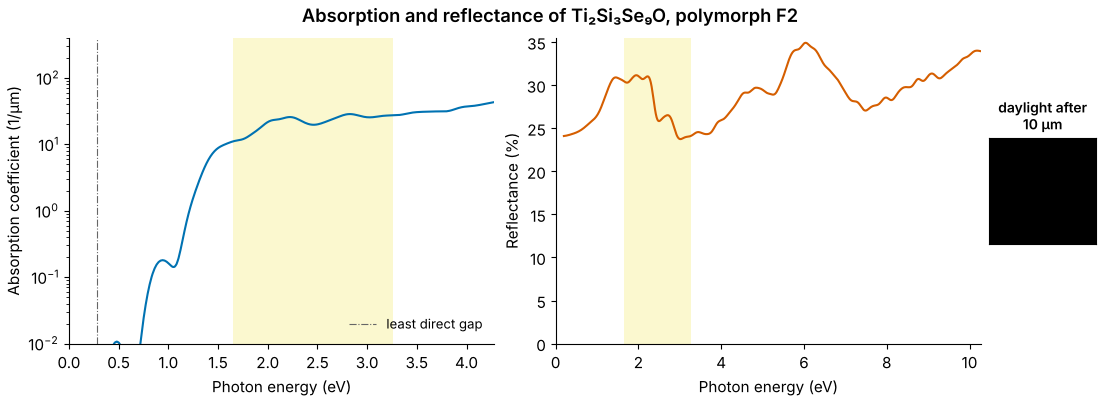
The absorption coefficient of the mean permittivity (left), and the reflectance face on as a mean over polarisations, smoothed by 0.05 eV (middle), moved up by 0.23 eV to HSE06's gap. Yellow marks the visible range. The square is the colour of daylight after 10 µm of the crystal, with no loss to reflection.

Daylight that has passed 10 µm of the crystal has the CIELAB coordinates L* 0, a* 0, b* 0, which is black. With no shift it has L* 0, a* 0, b* 0, which is black. Daylight and the eye are the CIE's standards, D65 and the observer of 1931.

These are the most prominent peaks of the mean ε₂ between bands below 10 eV, after smoothing by 0.1 eV. The shares are those of the transitions within 0.25 eV of each, by the shells on which they start and end.

| Energy (eV) | ε₂ | Largest shares |
| --- | --- | --- |
| 2.08 | 6.58 | Se p → Ti d 63%, Ti d → Ti d 12% and Se p → Se p 12% |
| 5.68 | 8.44 | Se p → Ti d 28%, Se p → Se p 21% and Se p → Si p 9% |

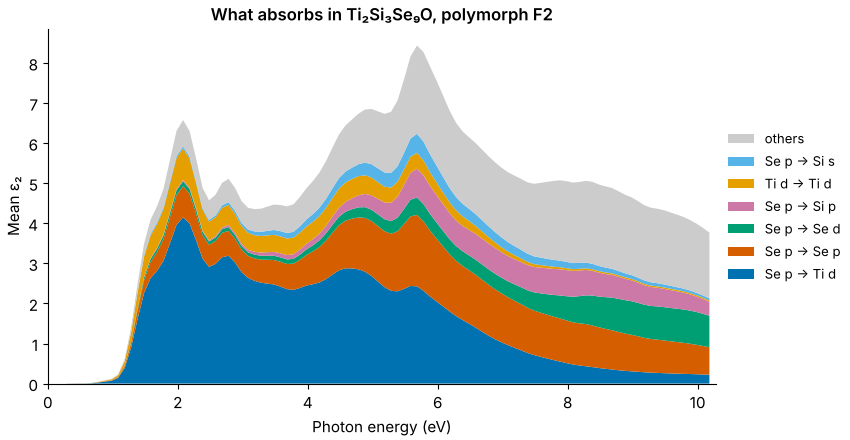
The mean ε₂, moved up by 0.23 eV to HSE06's gap, smoothed by 0.1 eV and split by the shells on which its transitions start and end. The shares are those at the coarser mesh's points, by the states' weights in the atoms' spheres.

#### Energy loss and films

A fast electron loses energy in proportion to −Im(1/ε), which peaks at a plasmon, where ε₁ passes through zero. A peak at which ε₁ stays far from zero comes from transitions between bands, and the main plasmon can lie above the range shown. Local fields, which are left out, move such peaks, and transitions above 30 eV count here only by their static part. The curve is highest near the end of its range, and isn't reliable there, since local fields can damp such a rise strongly and the calculated bands are running out.

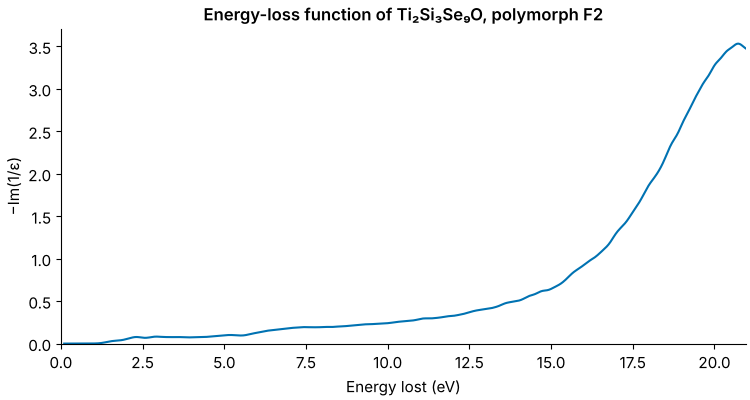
The loss function of the mean permittivity, as fast electrons would see it at small angles, moved up by 0.23 eV to HSE06's gap, smoothed by 0.1 eV.

A free-standing film of thickness d passes the share |(1 − r²) e^(iδ) / (1 − r² e^(2iδ))|² of the light, with r = (√ε − 1)/(√ε + 1) and δ = 2π √ε d/λ. The table gives it in %, for the mean permittivity.

| Wavelength (nm) | 50 nm | 200 nm | 1000 nm |
| --- | --- | --- | --- |
| 193 | 0.4 | 0.0 | 0.0 |
| 248 | 2.1 | 0.0 | 0.0 |
| 355 | 14.4 | 0.1 | 0.0 |
| 405 | 17.2 | 0.4 | 0.0 |
| 486 | 18.7 | 0.9 | 0.0 |
| 589 | 14.4 | 0.5 | 0.0 |
| 656 | 17.3 | 2.0 | 0.0 |
| 1064 | 38.4 | 43.8 | 32.1 |
| 1550 | 61.1 | 58.0 | 85.7 |
| 2500 | 81.1 | 36.6 | 39.9 |

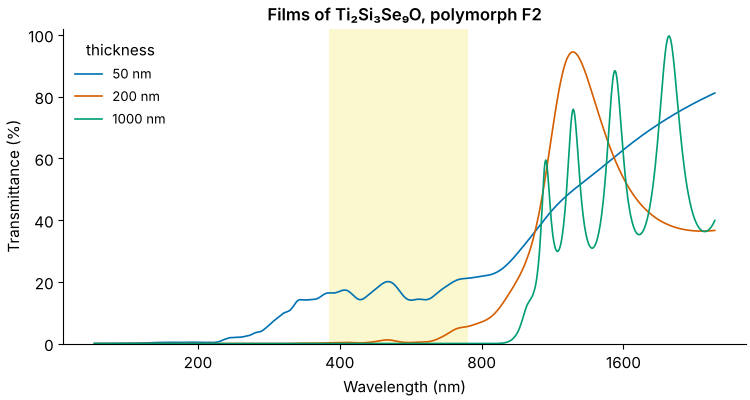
The transmittance of free-standing films of fine grains, with their interference fringes, moved up by 0.23 eV to HSE06's gap. Yellow marks the visible range.

#### Excitons

The band structure's run gave the edges' curvatures along x, y and z, as inverse masses in units of the free electron's: 2.037, 0.010, 0.000 for holes and 2.415, 0.273, 0.000 for electrons. Their means are 0.682 and 0.896, so the reduced mass is μ = 1/(0.682 + 0.896) = 0.634. With the electronic permittivity ε = 8.59, the hydrogen model binds an exciton by 13.606 eV × μ/ε² = 117 meV, at a radius of 0.529 Å × ε/μ = 7.2 Å. That radius is under 8 Å, the least at which the model is trusted here, so the number only says that the exciton is tightly bound.

#### Error bars

Each value was found again from the coarser mesh's spectrum, and with the gap raised by its own error bar. Its error bar is the root of the sum of the two changes' squares. That covers the sampling of the Brillouin zone alone, and not along a₃, where both meshes have the same count. The last column has each value with r²SCAN+rVV10's own gap, and so shows how much it hangs on the functional. Neither covers excitons, local fields or the lattice's motion.

|  | Finer mesh | Coarser mesh | Gap raised by its error bar | ± | With no shift |
| --- | --- | --- | --- | --- | --- |
| Mean electronic permittivity after the shift | 8.593 | 8.562 | 8.227 | 0.367 | 9.154 |
| Least principal permittivity | 7.288 | 7.427 | 7.041 | 0.284 | 7.654 |
| Greatest principal permittivity | 10.034 | 9.733 | 9.543 | 0.576 | 10.797 |
| Energy at which absorption first reaches 1 per µm (eV) | 1.211 | 1.201 | 1.378 | 0.167 | 0.999 |
| Absorption 0.5 eV above the least direct gap (1/µm) | 0.05 | 0.02 | 0.06 | 0.03 | 0.03 |
| Absorption 1 eV above the least direct gap (1/µm) | 2.14 | 2.53 | 2.45 | 0.51 | 1.73 |
| Reflectance at 589 nm (%) | 30.53 | 29.69 | 31.08 | 1.00 | 29.78 |

The error bar of HSE06's gaps is the 0.1773 eV between its two meshes, and covers the mesh alone.

#### Limits

The shift rests on HSE06. Another hybrid can give another gap, which the error bars don't cover.

The exciton's radius is too small for the hydrogen model, so its binding is only a rough size.

Gaussians at a few k-points give the absorption just above the edge as separate bumps, and what they spill under the least direct gap is cut from ε₂ but kept in ε₁. So the onset and any thin film's efficiency are rough.



## Fermi surface and conduction of Ti2Si3Se9O (F2)

The bands are VASP's, in r²SCAN, with a Hubbard U where the polymorph has one.

The values are those of state F2-1, which stands for 96% of the polymorph at 300 K. The other orderings are left out.

The cell, in Å, is the one relaxed in r²SCAN+rVV10, with 60 atoms. Tensors are in its Cartesian frame.

```
    3.5673    -0.0011     0.0008
    0.0151    14.3255    -0.0051
    1.7278     1.8798    28.1985
```

The density was found in r²SCAN without spin polarisation or U, in VASP, with plane waves to 500 eV on a 9×3×2 mesh. The levels were then calculated on an 18×6×4 mesh, at 220 distinct points, and BoltzTraP2's Fourier series carried them to a 135×33×21 one. All that took 7175 s on 60 CPUs (AMD EPYC). These are the levels of the 8 bands that come nearest to the Fermi level, in eV from VASP's value of it, at the 120 points where one is nearest.

| k | Band 189 | Band 190 | Band 191 | Band 192 | Band 193 | Band 194 | Band 195 | Band 196 |
| --- | --- | --- | --- | --- | --- | --- | --- | --- |
| (0, 0, 0) | −0.484 | −0.411 | −0.108 | −0.077 | 0.056 | 0.136 | 0.413 | 0.491 |
| (0, 0, 0.25) | −0.484 | −0.411 | −0.108 | −0.077 | 0.056 | 0.136 | 0.413 | 0.491 |
| (0, 0, 0.5) | −0.484 | −0.411 | −0.108 | −0.077 | 0.056 | 0.136 | 0.413 | 0.491 |
| (0, 0.167, 0) | −0.484 | −0.411 | −0.108 | −0.078 | 0.062 | 0.133 | 0.415 | 0.489 |
| (0, 0.167, 0.25) | −0.484 | −0.411 | −0.108 | −0.078 | 0.062 | 0.133 | 0.416 | 0.489 |
| (0, −0.167, 0.25) | −0.484 | −0.411 | −0.108 | −0.078 | 0.062 | 0.133 | 0.415 | 0.489 |
| (0, 0.167, 0.5) | −0.484 | −0.411 | −0.108 | −0.078 | 0.062 | 0.133 | 0.416 | 0.489 |
| (0, 0.333, 0) | −0.483 | −0.411 | −0.107 | −0.078 | 0.074 | 0.126 | 0.421 | 0.485 |
| (0, 0.333, 0.25) | −0.484 | −0.411 | −0.107 | −0.078 | 0.074 | 0.126 | 0.421 | 0.485 |
| (0, −0.333, 0.25) | −0.483 | −0.411 | −0.107 | −0.078 | 0.074 | 0.126 | 0.421 | 0.485 |
| (0, 0.333, 0.5) | −0.483 | −0.411 | −0.107 | −0.078 | 0.074 | 0.126 | 0.421 | 0.485 |
| (0, 0.5, 0) | −0.483 | −0.411 | −0.107 | −0.078 | 0.083 | 0.120 | 0.424 | 0.482 |
| (0, 0.5, 0.25) | −0.483 | −0.411 | −0.107 | −0.078 | 0.083 | 0.120 | 0.424 | 0.482 |
| (0, 0.5, 0.5) | −0.483 | −0.411 | −0.107 | −0.078 | 0.083 | 0.120 | 0.424 | 0.482 |
| (0.056, 0, 0) | −0.550 | −0.492 | −0.169 | −0.147 | 0.133 | 0.250 | 0.490 | 0.511 |
| (0.056, 0, 0.25) | −0.550 | −0.492 | −0.169 | −0.147 | 0.133 | 0.250 | 0.490 | 0.511 |
| (−0.056, 0, 0.25) | −0.550 | −0.492 | −0.169 | −0.147 | 0.133 | 0.250 | 0.490 | 0.511 |
| (0.056, 0, 0.5) | −0.550 | −0.492 | −0.169 | −0.147 | 0.133 | 0.250 | 0.490 | 0.511 |
| (0.056, 0.167, 0) | −0.550 | −0.492 | −0.169 | −0.147 | 0.142 | 0.246 | 0.496 | 0.516 |
| (−0.056, 0.167, 0) | −0.550 | −0.492 | −0.169 | −0.147 | 0.142 | 0.246 | 0.496 | 0.516 |
| (0.056, 0.167, 0.25) | −0.550 | −0.492 | −0.169 | −0.147 | 0.142 | 0.246 | 0.496 | 0.516 |
| (−0.056, 0.167, 0.25) | −0.550 | −0.492 | −0.169 | −0.147 | 0.142 | 0.246 | 0.496 | 0.516 |
| (0.056, −0.167, 0.25) | −0.550 | −0.492 | −0.169 | −0.147 | 0.142 | 0.246 | 0.496 | 0.516 |
| (−0.056, −0.167, 0.25) | −0.550 | −0.492 | −0.169 | −0.147 | 0.142 | 0.246 | 0.496 | 0.516 |
| (0.056, 0.167, 0.5) | −0.550 | −0.492 | −0.169 | −0.147 | 0.142 | 0.246 | 0.496 | 0.516 |
| (−0.056, 0.167, 0.5) | −0.550 | −0.492 | −0.169 | −0.147 | 0.142 | 0.246 | 0.496 | 0.516 |
| (0.056, 0.333, 0) | −0.550 | −0.492 | −0.169 | −0.147 | 0.165 | 0.232 | 0.510 | 0.525 |
| (−0.056, 0.333, 0) | −0.550 | −0.492 | −0.169 | −0.147 | 0.165 | 0.232 | 0.510 | 0.525 |
| (0.056, 0.5, 0) | −0.549 | −0.492 | −0.169 | −0.147 | 0.181 | 0.220 | 0.518 | 0.530 |
| (0.056, 0.333, 0.25) | −0.550 | −0.492 | −0.169 | −0.147 | 0.165 | 0.232 | 0.510 | 0.525 |
| (−0.056, 0.333, 0.25) | −0.550 | −0.492 | −0.169 | −0.147 | 0.165 | 0.232 | 0.510 | 0.525 |
| (0.056, 0.5, 0.25) | −0.549 | −0.492 | −0.169 | −0.147 | 0.181 | 0.220 | 0.518 | 0.530 |
| (−0.056, 0.5, 0.25) | −0.549 | −0.492 | −0.169 | −0.147 | 0.181 | 0.220 | 0.518 | 0.530 |
| (0.056, −0.333, 0.25) | −0.549 | −0.492 | −0.169 | −0.147 | 0.165 | 0.232 | 0.510 | 0.525 |
| (−0.056, −0.333, 0.25) | −0.549 | −0.492 | −0.169 | −0.147 | 0.165 | 0.232 | 0.510 | 0.525 |
| (0.056, 0.333, 0.5) | −0.549 | −0.492 | −0.169 | −0.147 | 0.165 | 0.232 | 0.510 | 0.525 |
| (−0.056, 0.333, 0.5) | −0.549 | −0.492 | −0.169 | −0.147 | 0.165 | 0.232 | 0.510 | 0.525 |
| (0.056, 0.5, 0.5) | −0.549 | −0.492 | −0.169 | −0.147 | 0.181 | 0.220 | 0.518 | 0.530 |
| (0.5, 0.5, 0) | −1.080 | −1.044 | −0.809 | −0.730 | 0.250 | 0.292 | 0.470 | 0.484 |
| (0.5, 0.5, 0.25) | −1.079 | −1.044 | −0.809 | −0.730 | 0.250 | 0.292 | 0.470 | 0.484 |
| (0.5, 0.5, 0.5) | −1.079 | −1.044 | −0.809 | −0.730 | 0.250 | 0.292 | 0.470 | 0.484 |
| (0.5, 0.333, 0) | −1.080 | −1.049 | −0.808 | −0.730 | 0.252 | 0.291 | 0.469 | 0.481 |
| (0.5, 0.333, 0.25) | −1.080 | −1.049 | −0.808 | −0.730 | 0.252 | 0.291 | 0.469 | 0.481 |
| (0.5, −0.333, 0.25) | −1.080 | −1.049 | −0.808 | −0.730 | 0.252 | 0.291 | 0.469 | 0.481 |
| (0.5, 0.333, 0.5) | −1.080 | −1.050 | −0.808 | −0.730 | 0.252 | 0.291 | 0.469 | 0.481 |
| (0.5, 0.167, 0) | −1.080 | −1.061 | −0.805 | −0.730 | 0.255 | 0.289 | 0.466 | 0.475 |
| (0.5, 0.167, 0.25) | −1.080 | −1.061 | −0.805 | −0.730 | 0.255 | 0.289 | 0.466 | 0.475 |
| (0.5, −0.167, 0.25) | −1.079 | −1.061 | −0.805 | −0.730 | 0.255 | 0.289 | 0.466 | 0.475 |
| (0.5, 0.167, 0.5) | −1.079 | −1.061 | −0.805 | −0.730 | 0.255 | 0.289 | 0.466 | 0.475 |
| (0.5, 0, 0) | −1.079 | −1.068 | −0.804 | −0.729 | 0.257 | 0.288 | 0.464 | 0.472 |
| (0.5, 0, 0.25) | −1.079 | −1.068 | −0.804 | −0.729 | 0.257 | 0.288 | 0.464 | 0.472 |
| (0.5, 0, 0.5) | −1.079 | −1.068 | −0.804 | −0.729 | 0.257 | 0.288 | 0.464 | 0.472 |
| (0.111, 0, 0) | −0.691 | −0.672 | −0.324 | −0.299 | 0.267 | 0.435 | 0.475 | 0.513 |
| (0.111, 0, 0.25) | −0.691 | −0.671 | −0.324 | −0.299 | 0.267 | 0.435 | 0.475 | 0.513 |
| (−0.111, 0, 0.25) | −0.691 | −0.670 | −0.324 | −0.299 | 0.268 | 0.435 | 0.475 | 0.512 |
| (0.111, 0, 0.5) | −0.691 | −0.669 | −0.324 | −0.299 | 0.268 | 0.435 | 0.475 | 0.512 |
| (0.278, 0, 0) | −1.060 | −1.001 | −0.748 | −0.681 | 0.280 | 0.335 | 0.600 | 0.626 |
| (0.278, 0, 0.25) | −1.060 | −1.002 | −0.748 | −0.681 | 0.280 | 0.335 | 0.600 | 0.626 |
| (−0.278, 0, 0.25) | −1.061 | −0.998 | −0.748 | −0.682 | 0.280 | 0.335 | 0.599 | 0.626 |
| (0.278, 0, 0.5) | −1.061 | −0.998 | −0.748 | −0.682 | 0.280 | 0.335 | 0.599 | 0.626 |
| (0.278, 0.167, 0) | −1.053 | −1.000 | −0.745 | −0.683 | 0.281 | 0.333 | 0.604 | 0.626 |
| (−0.278, 0.167, 0) | −1.053 | −0.999 | −0.745 | −0.683 | 0.281 | 0.333 | 0.604 | 0.626 |
| (0.278, 0.167, 0.25) | −1.054 | −0.999 | −0.745 | −0.683 | 0.281 | 0.333 | 0.604 | 0.626 |
| (−0.278, 0.167, 0.25) | −1.054 | −0.995 | −0.745 | −0.683 | 0.281 | 0.334 | 0.604 | 0.626 |
| (0.278, −0.167, 0.25) | −1.052 | −1.000 | −0.745 | −0.683 | 0.281 | 0.333 | 0.605 | 0.626 |
| (−0.278, −0.167, 0.25) | −1.054 | −0.996 | −0.745 | −0.684 | 0.281 | 0.333 | 0.604 | 0.626 |
| (0.278, 0.167, 0.5) | −1.055 | −0.995 | −0.745 | −0.684 | 0.281 | 0.333 | 0.604 | 0.626 |
| (−0.278, 0.167, 0.5) | −1.053 | −0.997 | −0.745 | −0.683 | 0.281 | 0.333 | 0.605 | 0.626 |
| (0.111, 0.167, 0) | −0.693 | −0.672 | −0.322 | −0.300 | 0.282 | 0.431 | 0.473 | 0.512 |
| (−0.111, 0.167, 0) | −0.693 | −0.672 | −0.322 | −0.300 | 0.282 | 0.431 | 0.472 | 0.512 |
| (0.111, 0.167, 0.25) | −0.692 | −0.671 | −0.322 | −0.300 | 0.282 | 0.431 | 0.473 | 0.512 |
| (−0.111, 0.167, 0.25) | −0.692 | −0.670 | −0.322 | −0.300 | 0.282 | 0.431 | 0.472 | 0.512 |
| (0.111, −0.167, 0.25) | −0.693 | −0.671 | −0.322 | −0.300 | 0.282 | 0.431 | 0.472 | 0.512 |
| (−0.111, −0.167, 0.25) | −0.692 | −0.670 | −0.322 | −0.301 | 0.282 | 0.431 | 0.473 | 0.512 |
| (0.111, 0.167, 0.5) | −0.692 | −0.669 | −0.322 | −0.300 | 0.282 | 0.431 | 0.473 | 0.512 |
| (−0.111, 0.167, 0.5) | −0.692 | −0.669 | −0.322 | −0.300 | 0.282 | 0.431 | 0.472 | 0.512 |
| (−0.278, 0.333, 0) | −1.039 | −0.995 | −0.737 | −0.688 | 0.283 | 0.329 | 0.616 | 0.626 |
| (−0.278, 0.333, 0.25) | −1.041 | −0.992 | −0.737 | −0.688 | 0.283 | 0.329 | 0.616 | 0.626 |
| (0.278, −0.333, 0.25) | −1.037 | −0.997 | −0.737 | −0.688 | 0.283 | 0.329 | 0.617 | 0.626 |
| (−0.278, 0.333, 0.5) | −1.040 | −0.994 | −0.737 | −0.688 | 0.283 | 0.329 | 0.617 | 0.626 |
| (0.278, 0.333, 0) | −1.038 | −0.997 | −0.737 | −0.688 | 0.284 | 0.329 | 0.616 | 0.626 |
| (0.278, 0.333, 0.25) | −1.040 | −0.995 | −0.737 | −0.688 | 0.284 | 0.329 | 0.616 | 0.626 |
| (−0.278, −0.333, 0.25) | −1.041 | −0.993 | −0.737 | −0.688 | 0.284 | 0.329 | 0.616 | 0.626 |
| (0.278, 0.333, 0.5) | −1.042 | −0.992 | −0.737 | −0.688 | 0.284 | 0.329 | 0.616 | 0.626 |
| (0.278, 0.5, 0) | −1.031 | −0.995 | −0.732 | −0.691 | 0.285 | 0.327 | 0.626 | 0.627 |
| (0.278, 0.5, 0.25) | −1.031 | −0.995 | −0.732 | −0.691 | 0.285 | 0.327 | 0.626 | 0.626 |
| (−0.278, 0.5, 0.25) | −1.034 | −0.991 | −0.732 | −0.691 | 0.285 | 0.327 | 0.626 | 0.627 |
| (0.278, 0.5, 0.5) | −1.034 | −0.991 | −0.732 | −0.691 | 0.285 | 0.327 | 0.626 | 0.627 |
| (0.222, 0, 0) | −0.957 | −0.922 | −0.653 | −0.562 | 0.289 | 0.345 | 0.527 | 0.646 |
| (0.222, 0, 0.25) | −0.958 | −0.920 | −0.653 | −0.562 | 0.289 | 0.345 | 0.527 | 0.646 |
| (−0.222, 0, 0.25) | −0.969 | −0.908 | −0.653 | −0.562 | 0.289 | 0.345 | 0.527 | 0.646 |
| (0.222, 0, 0.5) | −0.969 | −0.907 | −0.653 | −0.562 | 0.289 | 0.345 | 0.527 | 0.646 |
| (0.222, 0.167, 0) | −0.954 | −0.922 | −0.646 | −0.566 | 0.291 | 0.344 | 0.537 | 0.647 |
| (−0.222, 0.167, 0) | −0.958 | −0.917 | −0.646 | −0.566 | 0.291 | 0.345 | 0.537 | 0.647 |
| (0.222, 0.167, 0.25) | −0.959 | −0.917 | −0.646 | −0.566 | 0.291 | 0.344 | 0.537 | 0.647 |
| (−0.222, 0.167, 0.25) | −0.969 | −0.906 | −0.646 | −0.566 | 0.291 | 0.345 | 0.537 | 0.647 |
| (0.222, −0.167, 0.25) | −0.956 | −0.921 | −0.646 | −0.566 | 0.291 | 0.345 | 0.537 | 0.647 |
| (−0.222, −0.167, 0.25) | −0.967 | −0.909 | −0.646 | −0.567 | 0.291 | 0.344 | 0.537 | 0.647 |
| (0.222, 0.167, 0.5) | −0.969 | −0.906 | −0.646 | −0.567 | 0.291 | 0.345 | 0.537 | 0.647 |
| (−0.222, 0.167, 0.5) | −0.968 | −0.908 | −0.646 | −0.566 | 0.291 | 0.345 | 0.537 | 0.647 |
| (0.444, 0.5, 0) | −1.086 | −1.064 | −0.822 | −0.743 | 0.292 | 0.325 | 0.443 | 0.466 |
| (0.444, 0.5, 0.25) | −1.085 | −1.065 | −0.822 | −0.743 | 0.292 | 0.325 | 0.443 | 0.466 |
| (−0.444, 0.5, 0.25) | −1.087 | −1.064 | −0.822 | −0.743 | 0.292 | 0.325 | 0.443 | 0.466 |
| (0.444, 0.5, 0.5) | −1.086 | −1.064 | −0.822 | −0.743 | 0.292 | 0.325 | 0.443 | 0.466 |
| (0.444, 0.333, 0) | −1.089 | −1.066 | −0.822 | −0.743 | 0.293 | 0.324 | 0.442 | 0.464 |
| (−0.444, 0.333, 0) | −1.089 | −1.065 | −0.821 | −0.743 | 0.293 | 0.324 | 0.442 | 0.464 |
| (0.444, 0.333, 0.25) | −1.088 | −1.065 | −0.821 | −0.743 | 0.293 | 0.325 | 0.442 | 0.464 |
| (−0.444, 0.333, 0.25) | −1.089 | −1.065 | −0.821 | −0.743 | 0.293 | 0.324 | 0.442 | 0.464 |
| (0.444, −0.333, 0.25) | −1.088 | −1.066 | −0.822 | −0.743 | 0.293 | 0.325 | 0.442 | 0.464 |
| (−0.444, −0.333, 0.25) | −1.089 | −1.066 | −0.821 | −0.743 | 0.293 | 0.324 | 0.442 | 0.464 |
| (0.444, 0.333, 0.5) | −1.088 | −1.065 | −0.821 | −0.743 | 0.293 | 0.324 | 0.442 | 0.464 |
| (−0.444, 0.333, 0.5) | −1.089 | −1.066 | −0.822 | −0.743 | 0.293 | 0.324 | 0.442 | 0.464 |
| (−0.222, 0.333, 0) | −0.960 | −0.911 | −0.630 | −0.578 | 0.294 | 0.343 | 0.565 | 0.649 |
| (−0.222, 0.333, 0.25) | −0.967 | −0.905 | −0.630 | −0.579 | 0.294 | 0.343 | 0.565 | 0.649 |
| (0.222, −0.333, 0.25) | −0.956 | −0.916 | −0.630 | −0.578 | 0.294 | 0.343 | 0.565 | 0.648 |
| (−0.222, 0.333, 0.5) | −0.963 | −0.908 | −0.630 | −0.578 | 0.294 | 0.343 | 0.565 | 0.648 |
| (0.222, 0.333, 0) | −0.955 | −0.917 | −0.629 | −0.579 | 0.295 | 0.342 | 0.565 | 0.649 |
| (0.222, 0.333, 0.25) | −0.961 | −0.911 | −0.629 | −0.579 | 0.295 | 0.343 | 0.565 | 0.649 |
| (−0.222, −0.333, 0.25) | −0.963 | −0.909 | −0.629 | −0.579 | 0.295 | 0.342 | 0.565 | 0.648 |
| (0.222, 0.333, 0.5) | −0.967 | −0.905 | −0.629 | −0.579 | 0.295 | 0.343 | 0.565 | 0.649 |

For the density VASP printed:

```
       N       E                     dE             d eps       ncg     rms          rms(c)
DAV:   1    -0.832652870997E+03   -0.83265E+03   -0.22868E+01 25305   0.315E+01    0.115E+01
DAV:   2    -0.835127717989E+03   -0.24748E+01   -0.36681E+01 24915   0.268E+01    0.310E+01
DAV:   3    -0.827767110890E+03    0.73606E+01   -0.16793E+02 24420   0.472E+01    0.945E+00
DAV:   4    -0.827546101779E+03    0.22101E+00   -0.94981E+00 24465   0.975E+00    0.741E+00
DAV:   5    -0.827141257293E+03    0.40484E+00   -0.81813E-01 26265   0.383E+00    0.606E+00
DAV:   6    -0.826644859345E+03    0.49640E+00   -0.32614E-01 27930   0.381E+00    0.402E+00
DAV:   7    -0.826233833337E+03    0.41103E+00   -0.46638E-01 27915   0.425E+00    0.176E+00
DAV:   8    -0.826177211685E+03    0.56622E-01   -0.26434E-01 26940   0.331E+00    0.187E+00
DAV:   9    -0.826092922739E+03    0.84289E-01   -0.16816E-01 28185   0.185E+00    0.963E-01
DAV:  10    -0.826060906078E+03    0.32017E-01   -0.49144E-02 27750   0.139E+00    0.453E-01
DAV:  11    -0.826043225555E+03    0.17681E-01   -0.24829E-02 28335   0.841E-01    0.344E-01
DAV:  12    -0.826031094729E+03    0.12131E-01   -0.17444E-02 27765   0.869E-01    0.238E-01
DAV:  13    -0.826031323201E+03   -0.22847E-03   -0.28531E-02 25380   0.403E-01    0.159E-01
DAV:  14    -0.826030698494E+03    0.62471E-03   -0.22786E-03 26535   0.208E-01    0.120E-01
DAV:  15    -0.826030200999E+03    0.49749E-03   -0.10303E-03 23100   0.190E-01    0.629E-02
DAV:  16    -0.826030324516E+03   -0.12352E-03   -0.15729E-03 24480   0.125E-01    0.487E-02
DAV:  17    -0.826030299746E+03    0.24770E-04   -0.10029E-04 12930   0.825E-02    0.279E-02
DAV:  18    -0.826030295150E+03    0.45969E-05   -0.52121E-05 11250   0.622E-02
   1 F= -.82603030E+03 E0= -.82602492E+03  d E =-.107416E-01
```

### The bands near the Fermi level

Counting the electrons on the fine mesh at 300 K puts the Fermi level −1 meV from VASP's. The sheets are:

| Band | Share of the zone filled | States per eV and cell | Speed (10⁶ m/s) | Width (eV) |
| --- | --- | --- | --- | --- |
| 192 | 0.997 | 0.219 | 0.094 | 0.69 |
| 193 | 0.004 | 0.265 | 0.11 | 0.31 |

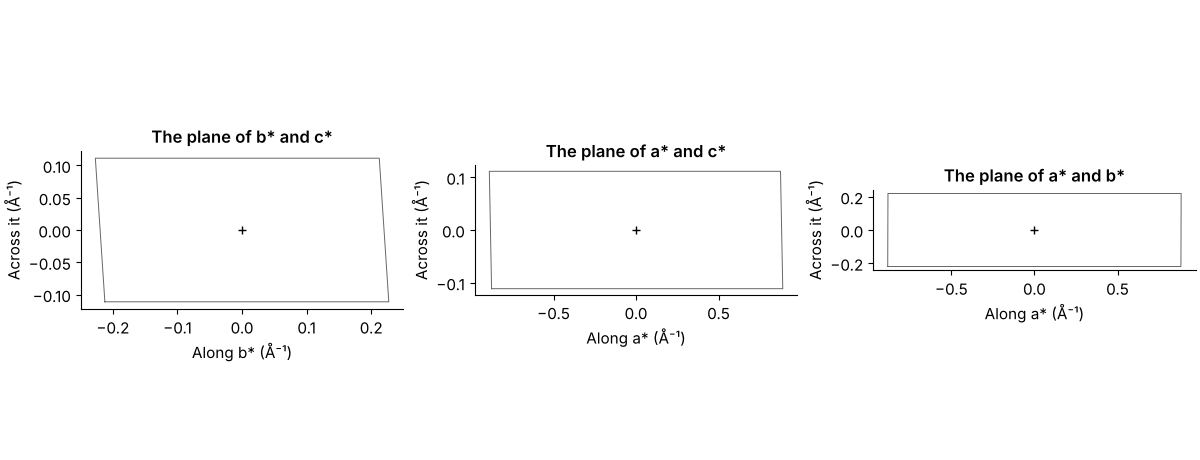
The surface at the chemical potential for 300 K in the bands of Ti2Si3Se9O (F2), cut by three planes through Γ, which the cross marks. The grey outline is one cell of the reciprocal lattice, whose a*, b* and c* lie along the Cartesian directions (1.00, 0.00, −0.06), (0.00, 1.00, −0.07) and (0.00, 0.00, 1.00). A long, thin plane is stretched, so its two axes have different scales. No sheet crosses a plane that is empty. Colours tell the bands apart.

### Conduction

With one time τ between collisions, σ/τ = e² ∑ vv (−∂f/∂E) over a unit volume. At 300 K, in 10¹⁹ S/(m s), it is:

```
    0.065     0.000     0.000
    0.000     0.001     0.000
    0.000     0.000     0.000
```

Each principal value gives a plasma energy ħ√(σ/τε₀). With one free path λ instead, σ/λ is the same sum with each term over its speed. In 10¹⁴ S/m² it is:

```
    0.052     0.000     0.000
    0.000     0.002     0.000
    0.000     0.000     0.000
```

2 bands are partly filled at 300 K, with 0.0098 states per eV and atom and a root mean square speed of 0.10×10⁶ m/s. The unscreened plasma energies along the principal axes are under 0.01, 0.027 and 0.18 eV. The product of the resistivity and the free path is 5500×10⁻¹⁶ Ω m², the inverse of the mean σ/λ, which is for grains side by side.

| T (K) | Fermi level (meV) | States per eV and atom | σ/τ (S/(m s)) | σ/τ on the coarser mesh | S (μV/K) | S on the coarser mesh |
| --- | --- | --- | --- | --- | --- | --- |
| 300 | −1 | 0.00978 | 2.20×10¹⁷ | 2.24×10¹⁷ | −37.3 | −42.8 |
| 600 | +1 | 0.0307 | 1.27×10¹⁸ | 1.26×10¹⁸ | −23.9 | −19.7 |
| 900 | −11 | 0.0475 | 2.38×10¹⁸ | 2.29×10¹⁸ | −2.7 | +10.2 |

### Limits

The electrons exactly fill a set of bands, whose top lies 0.133 eV below the next band's bottom among the calculated points. So at 0 K there is little or no Fermi surface, and these values are those of carriers that heat excites. No band at the Fermi level is wider than 0.69 eV and its electrons are slow, so their repulsion or a distortion may localise them. The crystal conducts over twenty times better along (1.00, 0.00, 0.00) than across it. A metal so nearly one-dimensional is prone to a distortion or a spin wave that a larger cell would allow. Across that axis band transport hardly applies. A mesh twice as coarse, on the same density, changes the mean σ/τ by 2%, and a Fourier series smooths the places where bands cross. Spin–orbit coupling is left out. The time between collisions wasn't calculated, since that needs the coupling to phonons, so no resistivity is predicted. One time for all carriers often gives a metal's Seebeck coefficient the wrong sign.
